# Simulated properties of Se4Si3Cl4, polymorph S5

The nominal charges in Se4Si3Cl4 are Se +4, Si -4 and Cl -1. A structure search gave the polymorphs and their orderings their names. “The learned potential” is the interatomic potential of that search. Our DFT code, like VASP, is a plane-wave DFT code. These logs supplement a report on the compound, whose other calculations supply the inputs that aren't derived here.

S5, an ordered state, as relaxed in r²SCAN+rVV10 with no U, in fractional coordinates:
P-1; a 6.201, b 7.984, c 12.581, α 98.3, β 97.5, γ 90.0
Si 2i 0.567 0.349 0.433
Si 2i 0.066 0.120 0.432
Si 2i 0.158 0.240 0.938
Se 2i 0.414 0.591 0.383
Se 2i 0.916 0.854 0.384
Se 2i 0.612 0.899 0.639
Se 2i 0.114 0.666 0.640
Cl 2i 0.785 0.722 0.898
Cl 2i 0.290 0.018 0.882
Cl 2i 0.708 0.568 0.121
Cl 2i 0.834 0.229 0.890
Si has 4 Se/Cl at 2.02–2.29 Å.
By those neighbours, the Si polyhedra share corners and edges with one another and form isolated groups and sheets. All the bonds between cations and anions together form isolated groups and sheets.

A calculation below may use another cell or other axes, or relax the structure again.

## Charges and bonding of Se4Si3Cl4 in polymorph S5

It is one ordered structure, in space group P-1.

Bader's analysis divides space at the surfaces across which the electron density has no gradient, so that each nucleus has a basin. The basins were found in the density of all electrons, rebuilt from the projector-augmented waves, with the weights of Yu and Trinkle in critic2. The smooth valence density was then added up in them, since a grid can't resolve the cusps at the nuclei.

The cell has 22 atoms, and these vectors in Å, which fix the axes x, y and z and all fractional coordinates: a₁ = (6.2011, 0.0033, -0.0293); a₂ = (-0.0049, 7.9844, -0.0170); a₃ = (-1.5729, -1.7836, 12.3541). The density is that of r²SCAN+rVV10 in VASP at 600 eV, on a 4×3×2 mesh of k-points, and is tabulated on a grid of 90×120×180 points.

```
       N       E                     dE             d eps       ncg     rms          rms(c)
DAV:   1    -0.232212353279E+03   -0.23221E+03   -0.35222E+00  2568   0.809E+00    0.466E+00
DAV:   2    -0.232151499663E+03    0.60854E-01   -0.21358E-01  2728   0.157E+00    0.311E+00
DAV:   3    -0.232152805319E+03   -0.13057E-02   -0.12764E-01  2752   0.972E-01    0.389E-01
DAV:   4    -0.232148534288E+03    0.42710E-02   -0.22863E-02  2744   0.450E-01    0.172E-01
DAV:   5    -0.232148413676E+03    0.12061E-03   -0.23640E-03  2984   0.130E-01    0.100E-01
DAV:   6    -0.232148268211E+03    0.14547E-03   -0.15521E-04  3096   0.514E-02    0.477E-02
DAV:   7    -0.232148170980E+03    0.97231E-04   -0.10650E-04  3120   0.465E-02    0.113E-02
DAV:   8    -0.232148150457E+03    0.20522E-04   -0.10584E-04  2912   0.336E-02    0.891E-03
DAV:   9    -0.232148144388E+03    0.60693E-05   -0.20057E-05  2488   0.186E-02
   1 F= -.23214814E+03 E0= -.23214814E+03  d E =-.706870E-12
```

This is critic2's table, with the atoms in order of atomic number. Volumes are in bohr³, each of 0.14818 Å³. The last column has the valence electrons in each basin, and the columns cp, ncp and mult, which label the sites, aren't used. Nor are Pop and Lap, the sums of the whole density and its Laplacian, which the cusps spoil.

```
* Integrated atomic properties
# Integrable properties 1 to 4
# Id   cp   ncp   Name  Z   mult     Volume            Pop             Lap          electrons
  1    1    1      Si   14  --   6.06243349E+01  1.33398457E+01 -3.82099621E-01  1.90261771E+00
  2    2    2      Si   14  --   6.07516110E+01  1.18347494E+01  4.62936225E-01  1.89876362E+00
  3    3    3      Si   14  --   3.15609070E+01  1.12851729E+01 -5.36038323E-01  1.09806986E+00
  4    4    3      Si   14  --   3.15609070E+01  1.12851729E+01 -5.36038323E-01  1.09806986E+00
  5    5    1      Si   14  --   6.06243349E+01  1.33398457E+01 -3.82099621E-01  1.90261771E+00
  6    6    2      Si   14  --   6.07516110E+01  1.18347494E+01  4.62936225E-01  1.89876362E+00
  7    7    4      Cl   17  --   2.36766216E+02  1.71903287E+01  1.05864735E-01  7.73152514E+00
  8    8    5      Cl   17  --   2.28839371E+02  1.79671553E+01 -1.08155544E-01  7.73118975E+00
  9    9    6      Cl   17  --   2.31565777E+02  1.77263342E+01  1.63188650E-01  7.73238498E+00
  10   10   4      Cl   17  --   2.36766216E+02  1.71903287E+01  1.05864734E-01  7.73152514E+00
  11   11   6      Cl   17  --   2.31565777E+02  1.77263342E+01  1.63188650E-01  7.73238498E+00
  12   12   7      Cl   17  --   2.31379577E+02  1.76775142E+01  1.17234811E-01  7.73186844E+00
  13   13   7      Cl   17  --   2.31379577E+02  1.76775142E+01  1.17234811E-01  7.73186844E+00
  14   14   5      Cl   17  --   2.28839371E+02  1.79671553E+01 -1.08155543E-01  7.73118975E+00
  15   15   8      Se   34  --   2.49013510E+02  3.67281027E+01  1.35516691E-02  7.04070202E+00
  16   16   9      Se   34  --   2.35442773E+02  3.35417625E+01 -6.93527701E-01  7.04382722E+00
  17   17   8      Se   34  --   2.49013510E+02  3.67281027E+01  1.35516696E-02  7.04070202E+00
  18   18   9      Se   34  --   2.35442773E+02  3.35417625E+01 -6.93527701E-01  7.04382722E+00
  19   19   10     Se   34  --   2.45432379E+02  4.29934494E+01  1.18356010E+00  7.04388738E+00
  20   20   11     Se   34  --   2.50667148E+02  3.54302777E+01 -3.26515002E-01  7.04516383E+00
  21   21   11     Se   34  --   2.50667148E+02  3.54302777E+01 -3.26515001E-01  7.04516383E+00
  22   22   10     Se   34  --   2.45432379E+02  4.29934494E+01  1.18356010E+00  7.04388738E+00
------------------------------------------------------------------------------------------------
  Sum                            4.12408721E+03  5.11429385E+02 -2.04967154E-11  1.28000000E+02
```

critic2 took 6.1 s, reading the grids included, with 16 threads (AMD EPYC).

The basins hold 128.000 of the cell's 128 valence electrons, and fill 611.13 of its 611.13 Å³. An atom's charge is the valence count that the calculation gives it, less the electrons N in its basin. Its radius is that of a sphere of the basin's volume.

| Site | Atoms | Fractional position | Valence | N | Charge (e) | Volume (Å³) | Radius (Å) |
| --- | --- | --- | --- | --- | --- | --- | --- |
| Si1 | 2 | 0.567 0.349 0.433 | 4 | 1.903 | +2.097 | 8.98 | 1.29 |
| Si2 | 2 | 0.066 0.120 0.432 | 4 | 1.899 | +2.101 | 9.00 | 1.29 |
| Si3 | 2 | 0.158 0.240 0.938 | 4 | 1.098 | +2.902 | 4.68 | 1.04 |
| Se1 | 2 | 0.414 0.591 0.383 | 6 | 7.041 | -1.041 | 36.90 | 2.07 |
| Se2 | 2 | 0.916 0.854 0.384 | 6 | 7.044 | -1.044 | 34.89 | 2.03 |
| Se3 | 2 | 0.612 0.899 0.639 | 6 | 7.044 | -1.044 | 36.37 | 2.06 |
| Se4 | 2 | 0.114 0.666 0.640 | 6 | 7.045 | -1.045 | 37.15 | 2.07 |
| Cl1 | 2 | 0.785 0.722 0.898 | 7 | 7.731 | -0.731 | 35.09 | 2.03 |
| Cl2 | 2 | 0.290 0.018 0.882 | 7 | 7.731 | -0.731 | 33.91 | 2.01 |
| Cl3 | 2 | 0.708 0.568 0.121 | 7 | 7.732 | -0.732 | 34.31 | 2.02 |
| Cl4 | 2 | 0.834 0.229 0.890 | 7 | 7.732 | -0.732 | 34.29 | 2.02 |

For an error bar the charges were found again in r²SCAN with lighter settings: 500 eV, a 2×2×1 mesh, a grid of 80×96×150 points and no rVV10.

```
* Integrated atomic properties
# Integrable properties 1 to 4
# Id   cp   ncp   Name  Z   mult     Volume            Pop             Lap          electrons
  1    1    1      Si   14  --   6.06633023E+01  1.15659795E+01 -1.27206538E+00  1.90823834E+00
  2    2    2      Si   14  --   6.08738085E+01  1.15169111E+01 -1.28065820E-01  1.90540241E+00
  3    3    3      Si   14  --   3.19260416E+01  1.12437198E+01 -6.00893431E-01  1.11008661E+00
  4    4    3      Si   14  --   3.19260416E+01  1.12437198E+01 -6.00893431E-01  1.11008661E+00
  5    5    1      Si   14  --   6.06633023E+01  1.15659795E+01 -1.27206538E+00  1.90823834E+00
  6    6    2      Si   14  --   6.08738085E+01  1.15169111E+01 -1.28065820E-01  1.90540241E+00
  7    7    4      Cl   17  --   2.36443981E+02  1.72867485E+01  5.35132169E-01  7.72733462E+00
  8    8    5      Cl   17  --   2.28609370E+02  1.75450428E+01 -4.08837453E-02  7.72725248E+00
  9    9    6      Cl   17  --   2.31381133E+02  1.70917037E+01 -1.75018536E-01  7.72886337E+00
  10   10   4      Cl   17  --   2.36443981E+02  1.72867485E+01  5.35132168E-01  7.72733462E+00
  11   11   6      Cl   17  --   2.31381133E+02  1.70917037E+01 -1.75018540E-01  7.72886337E+00
  12   12   7      Cl   17  --   2.31840601E+02  1.72624513E+01 -1.62493191E-01  7.72982101E+00
  13   13   7      Cl   17  --   2.31840601E+02  1.72624513E+01 -1.62493192E-01  7.72982101E+00
  14   14   5      Cl   17  --   2.28609370E+02  1.75450428E+01 -4.08837453E-02  7.72725248E+00
  15   15   8      Se   34  --   2.48708107E+02  3.35083996E+01 -9.49490474E-02  7.03557435E+00
  16   16   9      Se   34  --   2.35099290E+02  3.36631883E+01 -1.23906621E+00  7.03819176E+00
  17   17   8      Se   34  --   2.48708107E+02  3.35083996E+01 -9.49490471E-02  7.03557435E+00
  18   18   9      Se   34  --   2.35099290E+02  3.36631883E+01 -1.23906621E+00  7.03819176E+00
  19   19   10     Se   34  --   2.45688662E+02  3.50559256E+01  6.22691885E-01  7.04375865E+00
  20   20   11     Se   34  --   2.50809308E+02  5.52900757E+01  2.55561131E+00  7.04547695E+00
  21   21   11     Se   34  --   2.50809308E+02  5.52900757E+01  2.55561131E+00  7.04547695E+00
  22   22   10     Se   34  --   2.45688662E+02  3.50559256E+01  6.22691885E-01  7.04375865E+00
------------------------------------------------------------------------------------------------
  Sum                            4.12408721E+03  5.22060291E+02 -8.83382256E-12  1.28000001E+02
```

critic2 took 3.2 s, reading the grids included, with 16 threads (Intel(R) Xeon(R) Processor).

Then they were found with those settings in the hybrid HSE06.

```
       N       E                     dE             d eps       ncg     rms          rms(c)
DAV:   1    -0.113392223074E+03   -0.11339E+03   -0.19539E+00   676   0.648E+00    0.238E+00
DAV:   2    -0.113407541519E+03   -0.15318E-01   -0.11799E-01   792   0.109E+00    0.240E+00
DAV:   3    -0.113401988237E+03    0.55533E-02   -0.66333E-03   796   0.255E-01    0.191E+00
DAV:   4    -0.113400169672E+03    0.18186E-02   -0.46624E-03   748   0.163E-01    0.145E+00
DAV:   5    -0.113399851709E+03    0.31796E-03   -0.15890E-03   692   0.974E-02    0.111E+00
DAV:   6    -0.113399744461E+03    0.10725E-03   -0.31188E-04   460   0.507E-02    0.841E-01
DAV:   7    -0.113399699422E+03    0.45039E-04   -0.14526E-04   404   0.366E-02    0.636E-01
DAV:   8    -0.113399686860E+03    0.12562E-04   -0.69204E-05   400   0.263E-02    0.480E-01
DAV:   9    -0.113399688602E+03   -0.17415E-05   -0.41759E-05   384   0.204E-02    0.360E-01
DAV:  10    -0.113399694568E+03   -0.59663E-05   -0.18790E-05   372   0.142E-02    0.271E-01
DAV:  11    -0.113399700747E+03   -0.61792E-05   -0.11144E-05   372   0.110E-02    0.203E-01
DAV:  12    -0.113399705929E+03   -0.51818E-05   -0.55110E-06   372   0.792E-03    0.152E-01
DAV:  13    -0.113399709881E+03   -0.39525E-05   -0.31504E-06   368   0.612E-03    0.113E-01
DAV:  14    -0.113399712771E+03   -0.28900E-05   -0.16667E-06   372   0.449E-03
   1 F= -.11339971E+03 E0= -.11339971E+03  d E =-.357856E-13
```

```
* Integrated atomic properties
# Integrable properties 1 to 4
# Id   cp   ncp   Name  Z   mult     Volume            Pop             Lap          electrons
  1    1    1      Si   14  --   6.07346808E+01  1.15801336E+01 -1.12489212E+00  1.92214880E+00
  2    2    2      Si   14  --   6.09698507E+01  1.15316113E+01 -1.30618163E-01  1.91985148E+00
  3    3    3      Si   14  --   3.24324539E+01  1.12661481E+01 -5.87722186E-01  1.13200680E+00
  4    4    3      Si   14  --   3.24324535E+01  1.12661481E+01 -5.87722340E-01  1.13200673E+00
  5    5    1      Si   14  --   6.07346802E+01  1.15801336E+01 -1.12489205E+00  1.92214874E+00
  6    6    2      Si   14  --   6.09698528E+01  1.15316113E+01 -1.30618223E-01  1.91985154E+00
  7    7    4      Cl   17  --   2.36306511E+02  1.72814039E+01  5.15570909E-01  7.72234907E+00
  8    8    5      Cl   17  --   2.28471865E+02  1.75400072E+01 -4.06565465E-02  7.72252030E+00
  9    9    6      Cl   17  --   2.31221529E+02  1.70867778E+01 -1.40131872E-01  7.72431844E+00
  10   10   4      Cl   17  --   2.36306512E+02  1.72814038E+01  5.15570489E-01  7.72234946E+00
  11   11   6      Cl   17  --   2.31221523E+02  1.70867779E+01 -1.40131416E-01  7.72431830E+00
  12   12   7      Cl   17  --   2.31710751E+02  1.72571486E+01 -1.76245562E-01  7.72490965E+00
  13   13   7      Cl   17  --   2.31710755E+02  1.72571485E+01 -1.76244974E-01  7.72490976E+00
  14   14   5      Cl   17  --   2.28471868E+02  1.75400071E+01 -4.06565155E-02  7.72252037E+00
  15   15   8      Se   34  --   2.48691048E+02  3.34999868E+01 -3.09663116E-02  7.02715416E+00
  16   16   9      Se   34  --   2.35032141E+02  3.36538261E+01 -1.34030986E+00  7.02875028E+00
  17   17   8      Se   34  --   2.48691050E+02  3.34999869E+01 -3.09662676E-02  7.02715426E+00
  18   18   9      Se   34  --   2.35032135E+02  3.36538263E+01 -1.34031031E+00  7.02874980E+00
  19   19   10     Se   34  --   2.45681376E+02  3.50495528E+01  5.83636993E-01  7.03714317E+00
  20   20   11     Se   34  --   2.50791396E+02  5.52835560E+01  2.47233449E+00  7.03884836E+00
  21   21   11     Se   34  --   2.50791398E+02  5.52835559E+01  2.47233487E+00  7.03884840E+00
  22   22   10     Se   34  --   2.45681376E+02  3.50495526E+01  5.83636958E-01  7.03714322E+00
------------------------------------------------------------------------------------------------
  Sum                            4.12408721E+03  5.22060304E+02 -8.87434570E-12  1.28000001E+02
```

The error bar is the root of the sum of the squares of the two changes in each element's mean. It covers the settings and the choice between these two functionals, and not the choice of how to divide space.

| Element | First run (e) | Lighter settings (e) | HSE06 (e) | ± |
| --- | --- | --- | --- | --- |
| Si | +2.367 | +2.359 | +2.342 | 0.019 |
| Se | -1.043 | -1.041 | -1.033 | 0.008 |
| Cl | -0.732 | -0.728 | -0.724 | 0.006 |

Hirshfeld's rule divides space otherwise. It shares the density at each point among the atoms in proportion to their free, neutral densities, and usually gives smaller charges. Here it was applied to the smooth valence density of the first run.

```
* Integrated atomic properties
# Integrable properties 1 to 4
# Id   cp   ncp   Name  Z   mult     Volume            Pop             Lap          electrons
  1    1    1      Si   14  --   1.43248952E+02  1.52767401E+01  1.81696587E+00  3.80298765E+00
  2    2    2      Si   14  --   1.41769007E+02  1.37747279E+01  1.82621135E+00  3.80203755E+00
  3    3    3      Si   14  --   1.62094610E+02  1.38853985E+01  3.33363189E+00  3.70849610E+00
  4    4    3      Si   14  --   1.62094610E+02  1.38853985E+01  3.33363189E+00  3.70849610E+00
  5    5    1      Si   14  --   1.43248952E+02  1.52767401E+01  1.81696587E+00  3.80298765E+00
  6    6    2      Si   14  --   1.41769007E+02  1.37747279E+01  1.82621135E+00  3.80203755E+00
  7    7    4      Cl   17  --   1.98875851E+02  1.65290768E+01 -8.83332460E-01  7.06766485E+00
  8    8    5      Cl   17  --   1.93890844E+02  1.73010219E+01 -9.07574592E-01  7.06242153E+00
  9    9    6      Cl   17  --   1.95803043E+02  1.70622586E+01 -8.93559984E-01  7.06564760E+00
  10   10   4      Cl   17  --   1.98875851E+02  1.65290768E+01 -8.83332460E-01  7.06766485E+00
  11   11   6      Cl   17  --   1.95803043E+02  1.70622586E+01 -8.93559984E-01  7.06564760E+00
  12   12   7      Cl   17  --   1.95399141E+02  1.70142105E+01 -8.86940538E-01  7.06592189E+00
  13   13   7      Cl   17  --   1.95399141E+02  1.70142105E+01 -8.86940538E-01  7.06592189E+00
  14   14   5      Cl   17  --   1.93890844E+02  1.73010219E+01 -9.07574592E-01  7.06242153E+00
  15   15   8      Se   34  --   2.13245504E+02  3.57663110E+01 -8.37583462E-01  6.09700318E+00
  16   16   9      Se   34  --   2.00345264E+02  3.25780311E+01 -8.42521239E-01  6.09854896E+00
  17   17   8      Se   34  --   2.13245504E+02  3.57663110E+01 -8.37583462E-01  6.09700318E+00
  18   18   9      Se   34  --   2.00345264E+02  3.25780311E+01 -8.42521239E-01  6.09854896E+00
  19   19   10     Se   34  --   2.06578740E+02  4.20452177E+01 -8.67884225E-01  6.11418392E+00
  20   20   11     Se   34  --   2.10792650E+02  3.44816984E+01 -8.57412616E-01  6.11508673E+00
  21   21   11     Se   34  --   2.10792650E+02  3.44816984E+01 -8.57412616E-01  6.11508673E+00
  22   22   10     Se   34  --   2.06578740E+02  4.20452177E+01 -8.67884225E-01  6.11418392E+00
------------------------------------------------------------------------------------------------
  Sum                            4.12408721E+03  5.11429385E+02 -4.67709205E-11  1.28000000E+02
```

critic2 took 11.6 s, reading the grids included, with 16 threads (AMD EPYC).

| Element | Valence | Mean N | Hirshfeld charge (e) | Bader charge (e) |
| --- | --- | --- | --- | --- |
| Si | 4 | 3.771 | +0.229 | +2.367 |
| Se | 6 | 6.106 | -0.106 | -1.043 |
| Cl | 7 | 7.065 | -0.065 | -0.732 |

The nominal charges are oxidation states that were assumed with the composition, and not calculated, so they need not be this structure's. Against them the mean Bader charges are Si +2.37 for -4 (the opposite sign), Se -1.04 for +4 (the opposite sign) and Cl -0.73 for -1 (73%).

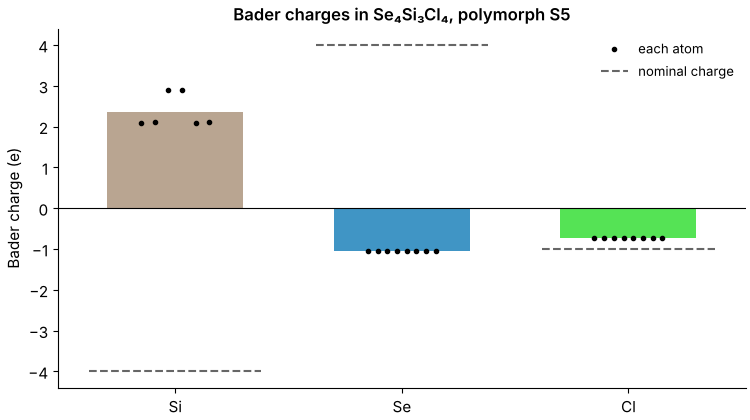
The Bader charge of each atom (dots) and each element's mean (bars), with the assumed nominal charges (dashed).

Neighbours are pairs with no third atom in the sphere that they span, and within 1.2 times either atom's nearest distance, with each distance scaled by the two covalent radii. A contact with under a fifth of the density of the densest one between the same elements is left out, as is one whose line dips twice. Along each pair's straight line the density of all electrons was interpolated, and its least value found. That lies close to the bond critical point of an unbent bond. It is low where closed shells touch, and higher where electrons are shared. Its place divides the distance into two radii.

| Pair | Distance (Å) | In the cell | Least density (e/Å³) | First radius (Å) | Second radius (Å) |
| --- | --- | --- | --- | --- | --- |
| Si3–Cl2 | 2.022 | 2 | 0.769 | 0.75 | 1.27 |
| Si3–Cl1 | 2.022 | 2 | 0.769 | 0.75 | 1.27 |
| Si3–Cl3 | 2.023 | 2 | 0.766 | 0.75 | 1.27 |
| Si3–Cl4 | 2.023 | 2 | 0.767 | 0.75 | 1.27 |
| Si1–Se3 | 2.276 | 2 | 0.635 | 0.82 | 1.46 |
| Si2–Se4 | 2.276 | 2 | 0.636 | 0.82 | 1.46 |
| Si2–Se2 | 2.279 | 2 | 0.633 | 0.82 | 1.46 |
| Si1–Se1 | 2.283 | 2 | 0.629 | 0.82 | 1.46 |
| Si2–Se2 | 2.285 | 2 | 0.630 | 0.82 | 1.46 |
| Si1–Se4 | 2.286 | 2 | 0.628 | 0.82 | 1.46 |
| Si2–Se3 | 2.286 | 2 | 0.629 | 0.82 | 1.46 |
| Si1–Se1 | 2.287 | 2 | 0.629 | 0.82 | 1.46 |

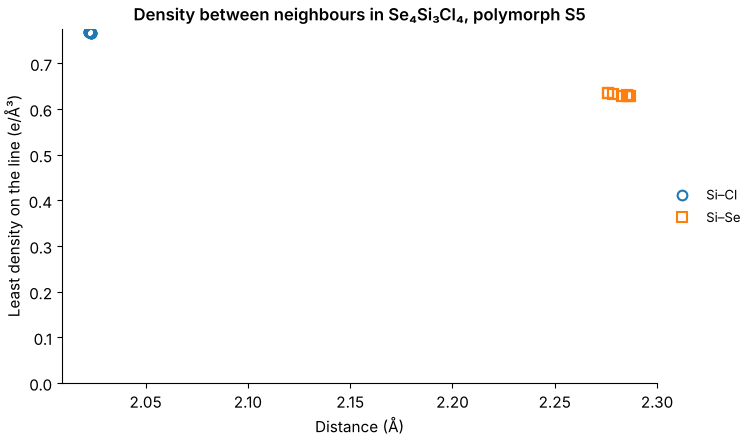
The least electron density on the straight line between each pair of neighbours, against their distance.

This is the density in e/Å³ along the densest contact of each pair of elements, against the share of the way from the first atom to the second.

| Share | Si–Cl, 2.02 Å | Si–Se, 2.28 Å |
| --- | --- | --- |
| 0.15 | 18.5 | 12 |
| 0.20 | 5.79 | 3.25 |
| 0.25 | 1.97 | 1.14 |
| 0.30 | 0.977 | 0.704 |
| 0.35 | 0.776 | 0.637 |
| 0.40 | 0.791 | 0.643 |
| 0.45 | 0.873 | 0.67 |
| 0.50 | 0.998 | 0.72 |
| 0.55 | 1.17 | 0.802 |
| 0.60 | 1.4 | 0.926 |
| 0.65 | 1.66 | 1.12 |
| 0.70 | 1.93 | 1.55 |
| 0.75 | 2.27 | 2.98 |
| 0.80 | 3.93 | 8.92 |
| 0.85 | 14.5 | 32.4 |

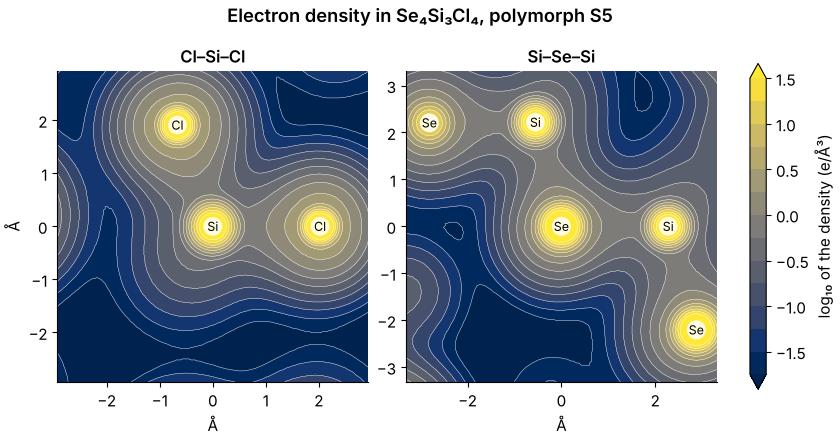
The density of all electrons in planes through Cl–Si–Cl and Si–Se–Si, with contours a quarter of a decade apart. Atoms within 0.35 Å of a plane are labelled.

The electron localisation function, ELF, is near 1 where electrons pair, 0.5 in a uniform gas, and near 0 between closed shells. It was found from the smooth valence orbitals on a grid of 40×48×80 points, so it is only qualitative near a nucleus, and means nothing inside the cores. These are its values along the same lines.

| Share | Si–Cl | Si–Se |
| --- | --- | --- |
| 0.25 | 0.59 | 0.74 |
| 0.30 | 0.76 | 0.85 |
| 0.35 | 0.84 | 0.89 |
| 0.40 | 0.86 | 0.90 |
| 0.45 | 0.87 | 0.90 |
| 0.50 | 0.87 | 0.89 |
| 0.55 | 0.87 | 0.88 |
| 0.60 | 0.85 | 0.86 |
| 0.65 | 0.83 | 0.83 |
| 0.70 | 0.78 | 0.79 |
| 0.75 | 0.67 | 0.72 |

| Pair | Mean ELF where the density is least |
| --- | --- |
| Si–Cl | 0.85 |
| Si–Se | 0.89 |

Only the outer shell of Si counts in this ELF, which raises it beside that element even where a bond is ionic. A high value there doesn't show covalent bonding.

Its maxima above 0.6 that lie over 0.45 Å from every nucleus mark bonding pairs, lone pairs, or the closed outer shell of an anion or a cation. One this close to a heavy atom can lie inside its core. In a void with almost no density the function is unreliable. Those over 0.5 Å beyond the nearest atom's covalent radius aren't listed. This is the highest beside each site.

| Nearest site | ELF | Fractional position | Distance (Å) | Next nearest | Its distance (Å) |
| --- | --- | --- | --- | --- | --- |
| Se4 | 0.94 | 0.150 0.708 0.712 | 0.92 | Si2 | 2.66 |
| Se3 | 0.94 | 0.450 0.021 0.388 | 0.84 | Si2 | 2.61 |
| Se2 | 0.94 | 0.225 0.146 0.650 | 0.93 | Si2 | 2.77 |
| Se1 | 0.94 | 0.725 0.438 0.650 | 0.92 | Si1 | 2.70 |
| Cl1 | 0.91 | 0.850 0.792 0.875 | 0.80 | Si3 | 2.40 |
| Cl3 | 0.91 | 0.725 0.479 0.088 | 0.78 | Si3 | 2.44 |
| Cl4 | 0.91 | 0.225 0.688 0.088 | 0.79 | Si3 | 2.44 |
| Cl2 | 0.91 | 0.700 0.042 0.075 | 0.77 | Si3 | 2.40 |
| Si2 | 0.90 | 0.200 0.125 0.412 | 0.90 | Se3 | 1.40 |
| Si1 | 0.90 | 0.700 0.333 0.412 | 0.90 | Se4 | 1.40 |
| Si3 | 0.87 | 0.225 0.333 0.912 | 0.97 | Cl3 | 1.06 |

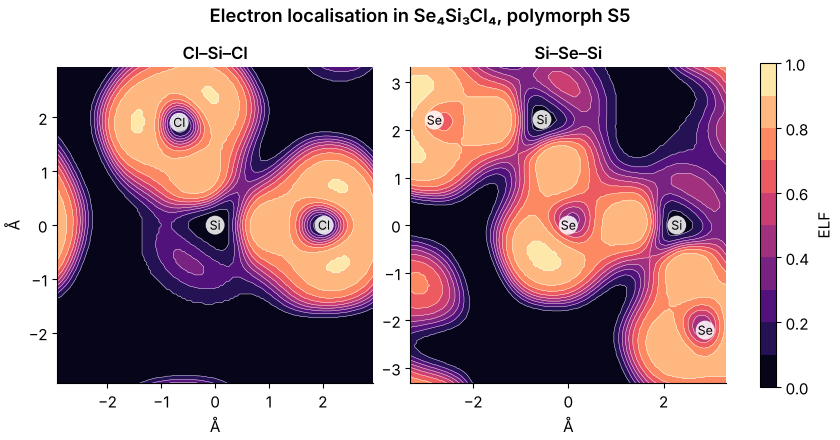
The electron localisation function of the valence electrons in planes through Cl–Si–Cl and Si–Se–Si. Atoms within 0.35 Å of a plane are labelled, and values inside their cores mean nothing. Any specks or ragged edges where the density is low are numerical noise.

VASP averages an electron's electrostatic energy in the smooth density over a small sphere round each nucleus. Between atoms of one element, a lower energy tends to bind the core electrons more tightly. It isn't a core level, which also feels exchange and correlation, and the true shape of the atom's own shells inside its sphere. So calculated core levels can split by more or less. These are VASP's values in eV, with the atoms in order of atomic number.

```
 average (electrostatic) potential at core
       1 -91.2356       2 -91.2206       3 -92.3175       4 -92.3175       5 -91.2356
       6 -91.2206       7-152.4510       8-152.4477       9-152.4559      10-152.4510
      11-152.4559      12-152.4438      13-152.4438      14-152.4477      15 -60.2792
      16 -60.2633      17 -60.2792      18 -60.2633      19 -60.2457      20 -60.2518
      21 -60.2518      22 -60.2457
```

| Site | Energy at the core (eV) | Below the element's mean (eV) | Madelung potential of the Bader charges (V) | Of the nominal charges (V) |
| --- | --- | --- | --- | --- |
| Si1 | -91.236 | -0.36 | -14.92 | +70.82 |
| Si2 | -91.221 | -0.37 | -14.66 | +70.06 |
| Si3 | -92.317 | +0.73 | -23.76 | -14.71 |
| Se1 | -60.279 | +0.02 | +11.71 | -7.96 |
| Se2 | -60.263 | 0.00 | +12.47 | -9.38 |
| Se3 | -60.246 | -0.01 | +12.01 | -11.79 |
| Se4 | -60.252 | -0.01 | +11.89 | -11.59 |
| Cl1 | -152.451 | 0.00 | +8.17 | -27.70 |
| Cl2 | -152.448 | 0.00 | +8.28 | -25.72 |
| Cl3 | -152.456 | +0.01 | +7.79 | -24.98 |
| Cl4 | -152.444 | -0.01 | +8.32 | -27.57 |

The Madelung potentials are Ewald sums over point charges at the other nuclei. A higher one binds electrons more tightly, but it leaves out the atom's own charge and the shapes of its neighbours, so it need not follow small shifts. Their energy, E = ½ Σ qV, is -9.32 eV per atom with the Bader charges and -25.53 with the nominal ones.

## Thermal expansion and heat capacity of polymorph S5

The phonons here are calculated in the learned interatomic potential that was used for the structure search.

A harmonic crystal doesn't expand. A real one does because its frequencies change with strain, so that straining it can lower the phonons' free energy at the cost of some elastic energy. Two routes are taken. The first expands to first order about the static structure, which gives every direction. The second finds the least of the free energy over several volumes, which also gives the bulk modulus against temperature, but it keeps the static shape of the cell at each volume. Neither includes the change of frequency that the phonons' own amplitudes bring.

### Polymorph S5

The structure (P-1, 22 atoms) was taken from DFT and relaxed again in the learned potential, since phonons need a structure at rest in the forces that are used. Its volume went from 27.779 to 27.250 Å³ per atom, a change of −1.9%, and the furthest that an atom moved within the cell was 0.050 Å. The conventional cell is then a = 6.181, b = 7.857 and c = 12.563 Å, with α = 97.9°, β = 97.2° and γ = 90.1°.

The force constants come from moving each of the 22 atoms of the primitive cell by ±0.02 Å along three axes, in a supercell of 1496 atoms. On a mesh of 12×10×6 wave vectors, which avoids Γ, the frequencies reach 19.53 THz and average 6.90 THz. The lowest is 0.08 THz, so none on this mesh is imaginary.

The softest interpolated modes were calculated again in supercells that hold their wave vectors, which are given in the conventional cell's reciprocal axes.

| q | Atoms in the supercell | Lowest mode as interpolated (THz) | Calculated directly (THz) |
| --- | --- | --- | --- |
| (−1/31, 2/31, −3/31) | 682 | 0.07i | 0.12 |
| (0, 0, 1/5) | 110 | 0.06i | 0.12 |

The mesh's modes are spread as follows, per atom of the crystal. Each mode is divided among the elements by their shares of its kinetic energy.

| Frequency (THz) | All | Si | Cl | Se |
| --- | --- | --- | --- | --- |
| 0.00 to 0.65 | 0.0330 | 0.0050 | 0.0131 | 0.0149 |
| 0.65 to 1.30 | 0.2644 | 0.0292 | 0.1666 | 0.0686 |
| 1.30 to 1.95 | 0.4802 | 0.0356 | 0.3006 | 0.1440 |
| 1.95 to 2.60 | 0.1804 | 0.0144 | 0.0182 | 0.1478 |
| 2.60 to 3.25 | 0.1370 | 0.0112 | 0.0006 | 0.1252 |
| 3.25 to 3.91 | 0.1232 | 0.0144 | 0.0003 | 0.1085 |
| 3.91 to 4.56 | 0.1996 | 0.0169 | 0.0773 | 0.1054 |
| 4.56 to 5.21 | 0.1816 | 0.0092 | 0.1045 | 0.0678 |
| 5.21 to 5.86 | 0.0370 | 0.0042 | 0.0000 | 0.0327 |
| 5.86 to 6.51 | 0.0871 | 0.0083 | 0.0367 | 0.0421 |
| 6.51 to 7.16 | 0.2765 | 0.0388 | 0.1894 | 0.0483 |
| 7.16 to 7.81 | 0.0909 | 0.0008 | 0.0001 | 0.0900 |
| 10.42 to 11.07 | 0.0330 | 0.0262 | 0.0000 | 0.0068 |
| 11.07 to 11.72 | 0.0626 | 0.0510 | 0.0000 | 0.0116 |
| 11.72 to 12.37 | 0.0893 | 0.0706 | 0.0000 | 0.0187 |
| 12.37 to 13.02 | 0.1432 | 0.0426 | 0.0909 | 0.0096 |
| 13.02 to 13.67 | 0.0755 | 0.0632 | 0.0001 | 0.0122 |
| 13.67 to 14.32 | 0.0812 | 0.0675 | 0.0000 | 0.0136 |
| 14.32 to 14.97 | 0.0693 | 0.0577 | 0.0000 | 0.0116 |
| 14.97 to 15.62 | 0.0823 | 0.0708 | 0.0001 | 0.0115 |
| 17.58 to 18.23 | 0.0463 | 0.0303 | 0.0161 | 0.0000 |
| 18.23 to 18.88 | 0.1846 | 0.1220 | 0.0626 | 0.0000 |
| 18.88 to 19.53 | 0.0418 | 0.0280 | 0.0138 | 0.0000 |

#### Heat capacity and entropy

With x = hν/kT, a mode adds k·x²eˣ/(eˣ − 1)² to the heat capacity, k[x/(eˣ − 1) − ln(1 − e⁻ˣ)] to the entropy, and hν/2 + kT ln(1 − e⁻ˣ) to the free energy. These are averaged over the mesh, and given per atom. The mean square frequency is 79.71 THz², which corresponds to a Debye temperature of (h/k)·√(5⟨ν²⟩/3) = 553 K.

| T (K) | Free energy (meV) | Energy (meV) | Entropy (k) | Cv (k) | Cv (J/(g K)) |
| --- | --- | --- | --- | --- | --- |
| 0 | 42.81 | 42.81 | 0.0000 | 0.0000 | 0.0000 |
| 30 | 42.48 | 43.47 | 0.3828 | 0.6516 | 0.1100 |
| 40 | 42.06 | 44.13 | 0.6010 | 0.8686 | 0.1466 |
| 50 | 41.45 | 44.96 | 0.8149 | 1.0511 | 0.1774 |
| 75 | 39.15 | 47.63 | 1.3123 | 1.4057 | 0.2372 |
| 100 | 35.83 | 50.95 | 1.7539 | 1.6654 | 0.2811 |
| 125 | 31.62 | 54.77 | 2.1484 | 1.8710 | 0.3157 |
| 150 | 26.60 | 58.98 | 2.5050 | 2.0408 | 0.3444 |
| 200 | 14.43 | 68.37 | 3.1299 | 2.3003 | 0.3882 |
| 250 | −0.24 | 78.69 | 3.6637 | 2.4793 | 0.4184 |
| 300 | −17.04 | 89.66 | 4.1273 | 2.6031 | 0.4393 |
| 350 | −35.72 | 101.07 | 4.5355 | 2.6901 | 0.4540 |
| 400 | −56.06 | 112.80 | 4.8990 | 2.7526 | 0.4645 |
| 450 | −77.89 | 124.77 | 5.2260 | 2.7986 | 0.4723 |
| 500 | −101.05 | 136.90 | 5.5228 | 2.8333 | 0.4782 |
| 600 | −150.95 | 161.54 | 6.0439 | 2.8808 | 0.4862 |
| 700 | −205.01 | 186.50 | 6.4904 | 2.9107 | 0.4912 |
| 800 | −262.65 | 211.68 | 6.8805 | 2.9308 | 0.4946 |
| 900 | −323.46 | 237.00 | 7.2265 | 2.9448 | 0.4970 |
| 1000 | −387.10 | 262.42 | 7.5373 | 2.9550 | 0.4987 |

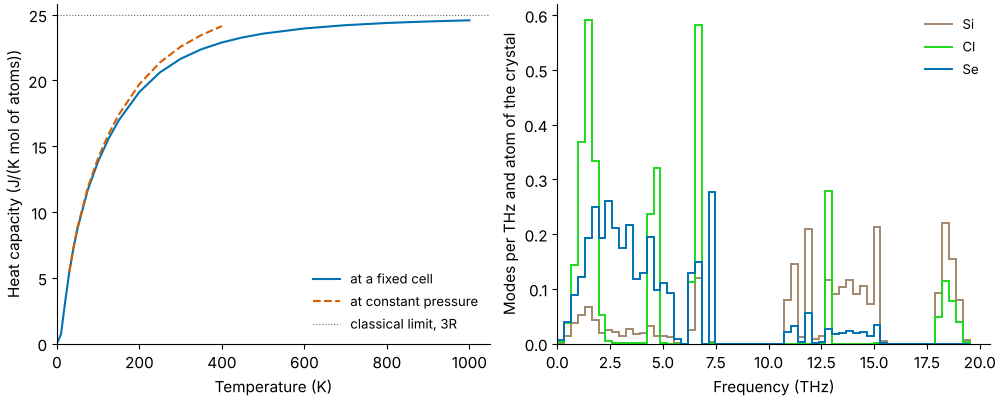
The lattice's heat capacity in S5 (left), and the density of the phonons from which it comes, divided among the elements by their shares of each mode's kinetic energy (right). The curve at constant pressure ends before the strain from warming passes 1.7% in the mean or 3% in one direction.

#### Stiffness

The cell was strained by ±0.6% in each of the six Voigt directions, with shears as engineering strains, and its atoms were relaxed each time. x, y and z are the Cartesian axes in which the conventional cell's unit vectors are a = (1.000, 0.000, −0.002), b = (−0.001, 1.000, 0.000), c = (−0.122, −0.138, 0.983). Stresses are in GPa, and positive in tension.

| Strain | xx | yy | zz | yz | xz | xy | Energy (meV/atom) | Largest shift (Å) |
| --- | --- | --- | --- | --- | --- | --- | --- | --- |
| +xx | 0.252 | 0.070 | 0.010 | 0.003 | −0.007 | 0.000 | 0.130 | 0.017 |
| −xx | −0.267 | −0.077 | −0.011 | −0.003 | 0.007 | 0.000 | 0.135 | 0.017 |
| +yy | 0.072 | 0.091 | 0.029 | 0.002 | 0.005 | −0.001 | 0.047 | 0.012 |
| −yy | −0.076 | −0.099 | −0.031 | −0.002 | −0.006 | 0.001 | 0.050 | 0.011 |
| +zz | 0.009 | 0.028 | 0.098 | −0.010 | 0.001 | 0.001 | 0.051 | 0.020 |
| −zz | −0.011 | −0.031 | −0.108 | 0.011 | −0.001 | −0.001 | 0.054 | 0.020 |
| +yz | 0.002 | 0.002 | −0.012 | 0.029 | −0.002 | 0.000 | 0.015 | 0.009 |
| −yz | −0.003 | −0.003 | 0.010 | −0.029 | 0.000 | 0.000 | 0.015 | 0.009 |
| +xz | −0.007 | 0.005 | 0.000 | −0.001 | 0.012 | 0.001 | 0.006 | 0.010 |
| −xz | 0.007 | −0.006 | −0.001 | 0.001 | −0.011 | −0.001 | 0.006 | 0.010 |
| +xy | −0.002 | −0.003 | 0.001 | 0.000 | 0.001 | 0.095 | 0.048 | 0.007 |
| −xy | −0.002 | 0.000 | −0.001 | 0.000 | −0.001 | −0.094 | 0.048 | 0.008 |

Each column of the stiffness is the difference between two such stresses over 0.012. So C₁₁ = (0.252 − (−0.267))/0.012 = 43.3 GPa. Making the matrix symmetric and giving it the relaxed structure's symmetry changes no entry by more than 0.1 GPa.

| C (GPa) | xx | yy | zz | yz | xz | xy |
| --- | --- | --- | --- | --- | --- | --- |
| xx | 43.3 | 12.3 | 1.7 | 0.4 | −1.2 | 0.0 |
| yy | 12.3 | 15.8 | 5.0 | 0.4 | 0.9 | −0.2 |
| zz | 1.7 | 5.0 | 17.2 | −1.8 | 0.1 | 0.2 |
| yz | 0.4 | 0.4 | −1.8 | 4.9 | −0.2 | 0.0 |
| xz | −1.2 | 0.9 | 0.1 | −0.2 | 1.8 | 0.2 |
| xy | 0.0 | −0.2 | 0.2 | 0.0 | 0.2 | 15.7 |

Its least eigenvalue is 1.6 GPa, so it resists every strain. Its inverse is the compliance S, and one over the sum of S's upper left nine entries is the static bulk modulus under even pressure, 10.2 GPa.

#### Grüneisen parameters

The force constants were calculated again in each of the twelve strained cells. A mode with eigenvector e and angular frequency ω then has γᵢ = −⟨e|∂D/∂εᵢ|e⟩/(2ω²) = −∂ln ω/∂εᵢ, where D is the dynamical matrix, and its volume parameter is the mean of γ along x, y and z. The optical modes at Γ are these. Modes within 0.005 THz share their mean. No separate long-range electric term is added to the phonons, so the splitting of longitudinal from transverse optical modes is missing at Γ and rough near it.

| Mode | THz | Mostly | γ xx | γ yy | γ zz | γ volume |
| --- | --- | --- | --- | --- | --- | --- |
| 4 | 0.45 | Cl 57% | 4.53 | 1.64 | 8.98 | 5.05 |
| 5 | 0.78 | Cl 57% | 0.41 | 3.77 | 6.82 | 3.66 |
| 6 | 1.22 | Cl 97% | 8.81 | 3.90 | 0.95 | 4.55 |
| 7 | 1.29 | Cl 84% | 1.00 | 2.36 | 5.24 | 2.87 |
| 8 | 1.38 | Cl 81% | 4.01 | 4.41 | 2.22 | 3.55 |
| 9 | 1.42 | Se 68% | 0.44 | 1.78 | 2.18 | 1.46 |
| 10 | 1.46 | Cl 72% | 1.23 | 3.12 | 5.94 | 3.43 |
| 11 | 1.48 | Cl 97% | 4.81 | 4.17 | 1.89 | 3.62 |
| 12 | 1.62 | Cl 83% | 2.94 | 2.87 | 4.52 | 3.44 |
| 13 | 1.65 | Cl 79% | 2.02 | 5.48 | 2.01 | 3.17 |
| 14 | 1.66 | Cl 99% | 3.38 | 2.58 | 3.51 | 3.15 |
| 15 | 1.70 | Se 73% | 1.97 | 1.68 | 1.85 | 1.83 |
| 16 | 1.77 | Cl 84% | 1.72 | 0.64 | 5.23 | 2.53 |
| 17 | 1.88 | Cl 73% | 0.83 | 2.79 | 5.05 | 2.89 |
| 18 | 2.12 | Se 96% | 2.16 | 0.91 | 0.52 | 1.20 |
| 19 | 2.17 | Se 95% | 1.62 | 1.18 | 0.96 | 1.25 |
| 20 | 2.26 | Se 93% | 2.94 | 0.81 | 0.20 | 1.32 |
| 21 | 2.44 | Se 80% | 0.07 | 0.33 | 0.93 | 0.44 |
| 22 | 2.71 | Se 91% | 1.95 | 0.91 | 0.20 | 1.02 |
| 23 | 2.91 | Se 83% | 1.85 | 0.68 | 0.35 | 0.96 |
| 24 | 3.05 | Se 96% | 0.57 | 0.77 | 0.06 | 0.47 |
| 25 | 3.26 | Se 92% | 0.24 | 0.38 | 0.34 | 0.32 |
| 26 | 3.27 | Se 89% | 0.24 | 0.38 | 0.34 | 0.32 |
| 27 | 3.79 | Se 87% | 0.45 | 0.26 | 0.18 | 0.30 |
| 28 | 4.05 | Se 88% | 0.45 | 0.08 | 0.08 | 0.20 |
| 29 | 4.43 | Se 65% | 0.03 | 0.14 | 0.09 | 0.09 |
| 30 | 4.45 | Cl 87% | 0.10 | 0.16 | 0.12 | 0.13 |
| 31 | 4.60 | Cl 88% | 0.25 | 0.30 | 0.67 | 0.41 |
| 32 | 4.61 | Cl 100% | 0.30 | 0.44 | 0.45 | 0.40 |
| 33 | 4.67 | Cl 100% | 0.43 | 0.50 | 0.49 | 0.47 |
| 34 | 4.79 | Se 87% | −0.03 | −0.09 | 0.04 | −0.03 |
| 35 | 5.14 | Se 89% | 0.54 | 0.13 | 0.04 | 0.24 |
| 36 | 5.58 | Se 88% | 0.36 | 0.03 | −0.02 | 0.12 |
| 37 | 6.27 | Se 99% | 0.48 | 0.32 | 0.11 | 0.30 |
| 38 | 6.47 | Cl 82% | 0.05 | 0.05 | −0.04 | 0.02 |
| 39 | 6.57 | Cl 83% | 0.16 | 0.04 | 0.07 | 0.09 |
| 40 | 6.57 | Cl 82% | 0.16 | 0.04 | 0.07 | 0.09 |
| 41 | 6.63 | Cl 82% | 0.09 | 0.00 | 0.08 | 0.06 |
| 42 | 6.65 | Cl 83% | 0.04 | 0.12 | 0.08 | 0.08 |
| 43 | 6.66 | Cl 83% | 0.05 | 0.12 | 0.06 | 0.08 |
| 44 | 6.78 | Se 98% | 0.27 | 0.12 | 0.10 | 0.16 |
| 45 | 7.26 | Se 99% | 0.35 | 0.17 | 0.09 | 0.21 |
| 46 | 7.41 | Se 99% | 0.23 | 0.07 | 0.09 | 0.13 |
| 47 | 10.89 | Si 78% | 0.14 | 0.30 | 0.02 | 0.15 |
| 48 | 11.26 | Si 83% | 0.07 | 0.21 | 0.05 | 0.11 |
| 49 | 11.62 | Si 76% | 0.59 | 0.28 | 0.05 | 0.31 |
| 50 | 11.77 | Si 80% | 0.65 | 0.16 | 0.09 | 0.30 |
| 51 | 12.08 | Si 82% | 0.79 | 0.05 | 0.00 | 0.28 |
| 52 | 12.73 | Cl 100% | 0.07 | 0.04 | 0.07 | 0.06 |
| 53 | 12.74 | Cl 100% | 0.09 | 0.04 | 0.08 | 0.07 |
| 54 | 13.30 | Si 86% | 0.17 | 0.39 | 0.04 | 0.20 |
| 55 | 13.54 | Si 87% | 0.67 | 0.35 | 0.08 | 0.36 |
| 56 | 13.62 | Si 83% | 0.50 | 0.04 | −0.02 | 0.17 |
| 57 | 14.34 | Si 79% | 0.25 | 0.06 | 0.08 | 0.13 |
| 58 | 14.50 | Si 86% | 0.37 | −0.07 | 0.04 | 0.11 |
| 59 | 14.95 | Si 88% | 0.47 | −0.02 | −0.01 | 0.15 |
| 60 | 15.12 | Si 81% | 0.27 | 0.09 | 0.01 | 0.12 |
| 61 | 18.18 | Si 65% | 0.02 | 0.01 | 0.00 | 0.01 |
| 62 | 18.20 | Si 65% | 0.02 | −0.01 | 0.01 | 0.01 |
| 63 | 18.25 | Si 66% | −0.05 | 0.02 | 0.07 | 0.01 |
| 64 | 18.31 | Si 65% | −0.01 | 0.01 | 0.03 | 0.01 |
| 65 | 18.61 | Si 66% | 0.04 | −0.01 | 0.07 | 0.04 |
| 66 | 18.94 | Si 67% | 0.06 | 0.07 | −0.04 | 0.03 |

Over the whole mesh, with the branches numbered by frequency at each wave vector:

| Branch | Range (THz) | Mean γ | Its standard deviation | Heat capacity at 300 K (k) | Mostly |
| --- | --- | --- | --- | --- | --- |
| 1 | 0.08 to 0.95 | 3.04 | 1.01 | 0.993 | Cl 54% |
| 2 | 0.17 to 1.08 | 3.00 | 0.61 | 0.999 | Cl 57% |
| 3 | 0.31 to 1.15 | 3.08 | 0.73 | 0.998 | Cl 51% |
| 4 | 0.46 to 1.26 | 3.19 | 0.61 | 0.998 | Cl 60% |
| 5 | 0.69 to 1.30 | 3.09 | 0.56 | 0.997 | Cl 59% |
| 6 | 1.10 to 1.35 | 3.27 | 0.51 | 0.997 | Cl 75% |
| 7 | 1.18 to 1.40 | 3.10 | 0.44 | 0.996 | Cl 73% |
| 8 | 1.29 to 1.46 | 3.14 | 0.34 | 0.996 | Cl 74% |
| 9 | 1.33 to 1.53 | 2.99 | 0.42 | 0.996 | Cl 67% |
| 10 | 1.38 to 1.55 | 2.99 | 0.43 | 0.995 | Cl 68% |
| 11 | 1.42 to 1.60 | 2.81 | 0.43 | 0.995 | Cl 61% |
| 12 | 1.48 to 1.67 | 3.16 | 0.30 | 0.995 | Cl 73% |
| 13 | 1.53 to 1.71 | 3.06 | 0.36 | 0.994 | Cl 71% |
| 14 | 1.55 to 1.78 | 2.74 | 0.47 | 0.994 | Cl 55% |
| 15 | 1.58 to 1.88 | 2.25 | 0.27 | 0.993 | Se 56% |
| 16 | 1.69 to 1.98 | 2.22 | 0.46 | 0.993 | Se 48% |
| 17 | 1.83 to 2.05 | 2.42 | 0.49 | 0.992 | Cl 58% |
| 18 | 1.89 to 2.13 | 2.30 | 0.58 | 0.991 | Cl 49% |
| 19 | 1.98 to 2.41 | 1.15 | 0.27 | 0.990 | Se 90% |
| 20 | 2.14 to 2.47 | 0.94 | 0.27 | 0.988 | Se 91% |
| 21 | 2.36 to 2.82 | 0.77 | 0.19 | 0.987 | Se 88% |
| 22 | 2.51 to 2.87 | 0.73 | 0.24 | 0.985 | Se 91% |
| 23 | 2.78 to 3.04 | 0.57 | 0.14 | 0.982 | Se 91% |
| 24 | 2.91 to 3.18 | 0.59 | 0.10 | 0.981 | Se 93% |
| 25 | 3.20 to 3.65 | 0.31 | 0.11 | 0.976 | Se 89% |
| 26 | 3.26 to 3.71 | 0.31 | 0.06 | 0.975 | Se 89% |
| 27 | 3.62 to 4.16 | 0.20 | 0.06 | 0.970 | Se 86% |
| 28 | 3.83 to 4.28 | 0.21 | 0.07 | 0.965 | Se 87% |
| 29 | 4.26 to 4.43 | 0.10 | 0.02 | 0.960 | Se 82% |
| 30 | 4.33 to 4.51 | 0.13 | 0.04 | 0.959 | Cl 63% |
| 31 | 4.44 to 4.59 | 0.26 | 0.06 | 0.958 | Cl 87% |
| 32 | 4.45 to 4.67 | 0.31 | 0.10 | 0.956 | Cl 77% |
| 33 | 4.58 to 4.72 | 0.39 | 0.07 | 0.955 | Cl 89% |
| 34 | 4.60 to 4.78 | 0.40 | 0.20 | 0.954 | Cl 74% |
| 35 | 4.75 to 5.36 | 0.19 | 0.08 | 0.948 | Se 85% |
| 36 | 4.92 to 5.58 | 0.21 | 0.05 | 0.943 | Se 88% |
| 37 | 6.27 to 6.50 | 0.20 | 0.08 | 0.917 | Se 78% |
| 38 | 6.46 to 6.53 | 0.05 | 0.06 | 0.915 | Cl 66% |
| 39 | 6.51 to 6.57 | 0.05 | 0.04 | 0.914 | Cl 74% |
| 40 | 6.53 to 6.60 | 0.11 | 0.04 | 0.913 | Cl 61% |
| 41 | 6.59 to 6.65 | 0.08 | 0.02 | 0.912 | Cl 77% |
| 42 | 6.60 to 6.67 | 0.11 | 0.03 | 0.911 | Cl 64% |
| 43 | 6.65 to 6.70 | 0.10 | 0.03 | 0.910 | Cl 74% |
| 44 | 6.67 to 6.78 | 0.13 | 0.03 | 0.909 | Cl 65% |
| 45 | 7.26 to 7.32 | 0.16 | 0.02 | 0.894 | Se 99% |
| 46 | 7.36 to 7.41 | 0.16 | 0.01 | 0.892 | Se 99% |
| 47 | 10.89 to 11.10 | 0.12 | 0.02 | 0.777 | Si 80% |
| 48 | 11.07 to 11.26 | 0.12 | 0.01 | 0.771 | Si 82% |
| 49 | 11.64 to 11.83 | 0.29 | 0.01 | 0.751 | Si 79% |
| 50 | 11.75 to 12.03 | 0.28 | 0.01 | 0.748 | Si 79% |
| 51 | 12.15 to 12.74 | 0.11 | 0.08 | 0.718 | Cl 76% |
| 52 | 12.73 to 12.74 | 0.07 | 0.01 | 0.716 | Cl 99% |
| 53 | 12.73 to 12.97 | 0.21 | 0.09 | 0.712 | Si 62% |
| 54 | 12.93 to 13.35 | 0.23 | 0.04 | 0.701 | Si 83% |
| 55 | 13.39 to 13.96 | 0.18 | 0.08 | 0.684 | Si 84% |
| 56 | 13.61 to 14.06 | 0.17 | 0.05 | 0.675 | Si 84% |
| 57 | 14.17 to 14.74 | 0.13 | 0.03 | 0.657 | Si 82% |
| 58 | 14.26 to 14.82 | 0.15 | 0.02 | 0.648 | Si 83% |
| 59 | 14.83 to 15.27 | 0.18 | 0.02 | 0.630 | Si 87% |
| 60 | 15.08 to 15.32 | 0.16 | 0.03 | 0.625 | Si 85% |
| 61 | 18.14 to 18.33 | 0.01 | 0.01 | 0.515 | Si 65% |
| 62 | 18.17 to 18.37 | 0.02 | 0.01 | 0.514 | Si 65% |
| 63 | 18.27 to 18.52 | 0.02 | 0.01 | 0.509 | Si 66% |
| 64 | 18.34 to 18.68 | 0.03 | 0.01 | 0.503 | Si 66% |
| 65 | 18.58 to 18.89 | 0.03 | 0.01 | 0.497 | Si 67% |
| 66 | 18.85 to 19.53 | 0.04 | 0.01 | 0.488 | Si 67% |

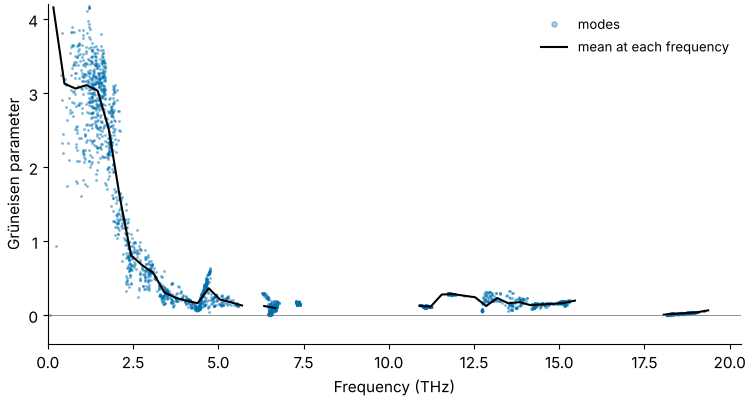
The volume Grüneisen parameters of 2,500 modes of S5 picked at random from the mesh, of which 11 lie outside the plot. A positive one softens as the crystal swells. Modes with a negative one hold 0.3% of the heat capacity at 300 K.

#### Expansion to first order

Warming at a fixed cell builds up a thermal pressure, positive in compression, whose slope with temperature is Σ c·γᵢ/V over the modes, where c is a mode's heat capacity. Letting the cell yield turns that into α = S·Σ c·γ/V. At 300 K, Cv = 2.6031 k per atom and V = 27.250 Å³ per atom, so Cv/V = 1.3189 MPa/K.

| Direction | γ, weighted by heat capacity | Thermal pressure's slope (MPa/K) | α (10⁻⁶/K) |
| --- | --- | --- | --- |
| xx | 1.191 | 1.571 | 17.74 |
| yy | 1.050 | 1.385 | 54.40 |
| zz | 1.007 | 1.328 | 62.40 |
| yz | 0.029 | 0.038 | 24.04 |
| xz | 0.002 | 0.003 | −15.02 |
| xy | −0.020 | −0.026 | −1.43 |

The first three add up to a volume coefficient of 134.5×10⁻⁶/K, and the shears are engineering strains. The tensor's principal values are 16.5, 46.2, 71.9×10⁻⁶/K. Zero-point motion alone swells the static cell by 0.64% in volume. The heat capacity at constant pressure adds T·V·α·C·α, which is 0.1107 k per atom at 300 K.

| T (K) | γ = αBV/Cv | α along a (10⁻⁶/K) | along b | along c | α volume | Volume over the static one (%) | Cp (J/(K mol of atoms)) |
| --- | --- | --- | --- | --- | --- | --- | --- |
| 30 | 2.531 | 7.89 | 36.17 | 37.59 | 81.54 | 0.749 | 5.452 |
| 40 | 2.277 | 10.06 | 42.25 | 44.89 | 97.78 | 0.839 | 7.286 |
| 50 | 2.069 | 11.50 | 45.75 | 49.20 | 107.51 | 0.942 | 8.836 |
| 75 | 1.722 | 13.55 | 49.96 | 54.49 | 119.67 | 1.228 | 11.869 |
| 100 | 1.520 | 14.67 | 51.77 | 56.76 | 125.14 | 1.535 | 14.111 |
| 125 | 1.386 | 15.44 | 52.73 | 57.96 | 128.20 | 1.852 | 15.903 |
| 150 | 1.290 | 16.03 | 53.31 | 58.67 | 130.15 | 2.175 | 17.398 |
| 200 | 1.165 | 16.87 | 53.92 | 59.46 | 132.47 | 2.832 | 19.720 |
| 250 | 1.091 | 17.42 | 54.22 | 59.86 | 133.75 | 3.498 | 21.372 |
| 300 | 1.045 | 17.78 | 54.39 | 60.10 | 134.54 | 4.169 | 22.564 |
| 350 | 1.015 | 18.02 | 54.49 | 60.26 | 135.05 | 4.843 | 23.449 |
| 400 | 0.995 | 18.19 | 54.56 | 60.36 | 135.40 | 5.519 | 24.131 |

Under 30 K the mesh is too coarse for the few modes that count. By 450 K the strain from warming has passed 1.7% in the mean or 3% in one direction, and a theory of first order gives no value.

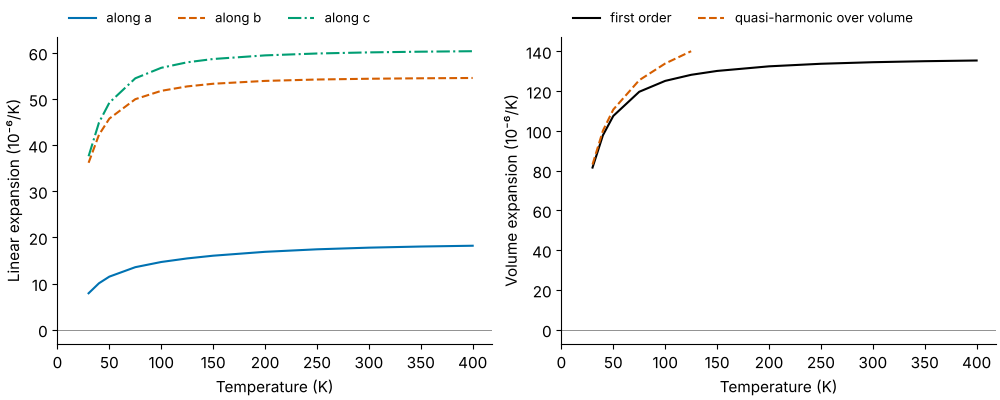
The coefficients of thermal expansion of S5, along the conventional cell's axes to first order (left) and of its volume (right). The first-order curves end before the strain from warming passes 1.7% in the mean or 3% in one direction. The quasi-harmonic curve ends where its least free energy leaves the volumes in the fit, or at 1,000 K.

#### The quasi-harmonic approximation over volume

At each of these volumes the cell's shape and the atoms were relaxed in the static potential, and the phonons were calculated again. Energies are in meV per atom, the static one being measured from the static minimum.

| Change (%) | Volume (Å³/atom) | Static energy | Static pressure (GPa) | Lowest mode (THz) | Mean (THz) | Phonons' free energy at 0 K | 300 K | 600 K | 900 K | In the fit |
| --- | --- | --- | --- | --- | --- | --- | --- | --- | --- | --- |
| −3.5 | 26.296 | 1.20 | 0.426 | 0.10 | 6.970 | 43.24 | −14.48 | −145.91 | −315.93 | yes |
| −2.0 | 26.705 | 0.37 | 0.226 | 0.09 | 6.938 | 43.04 | −15.61 | −148.12 | −319.23 | yes |
| −1.0 | 26.977 | 0.09 | 0.108 | 0.09 | 6.919 | 42.92 | −16.33 | −149.56 | −321.38 | yes |
| 0.0 | 27.250 | 0.00 | 0.000 | 0.08 | 6.901 | 42.81 | −17.04 | −150.95 | −323.46 | yes |
| 1.0 | 27.522 | 0.08 | −0.098 | 0.07 | 6.883 | 42.70 | −17.75 | −152.35 | −325.55 | yes |
| 2.0 | 27.795 | 0.33 | −0.186 | 0.03 | 6.867 | 42.60 | −18.45 | −153.74 | −327.62 | yes |
| 3.5 | 28.204 | 0.95 | −0.302 | 0.09i | 6.843 | 42.45 | −19.52 | −155.86 | −330.80 | no |
| 5.0 | 28.612 | 1.85 | −0.400 | 0.09i | 6.822 | 42.32 | −20.55 | −157.89 | −333.84 | no |
| 7.0 | 29.157 | 3.40 | −0.506 | 0.15i | 6.796 | 42.16 | −21.90 | −160.55 | −337.82 | no |
| 9.5 | 29.839 | 5.77 | −0.602 | 0.17i | 6.769 | 41.99 | −23.51 | −163.74 | −342.58 | no |

Modes that are imaginary or under 0.1 THz are left out of the sums, and take their entropy with them. So the fit uses the longest run of volumes round the static one in which a real lowest mode keeps a third of its frequency, the share that is left out changes by under 0.05%, the cell relaxed, and the results lie on smooth curves.

The static energy is fitted by a third-order Birch–Murnaghan curve, which gives the calculated pressures within 0.01 GPa, and the phonons' free energy by a parabola, which misses it at 300 K by at most 0.006 meV per atom. Their sum F is least at the equilibrium volume. There B = V·∂²F/∂V², α = (∂s/∂V)/B with s the entropy, and Cp = Cv + T·V·B·α².

| T (K) | Volume (Å³/atom) | B (GPa) | α volume (10⁻⁶/K) | The same to first order | Cp (J/(K mol of atoms)) |
| --- | --- | --- | --- | --- | --- |
| 0 | 27.4231 | 10.1 | 0.0 | 0.0 | 0.000 |
| 50 | 27.5071 | 9.7 | 110.7 | 107.5 | 8.897 |
| 75 | 27.5891 | 9.5 | 125.5 | 119.7 | 11.920 |
| 100 | 27.6787 | 9.3 | 133.9 | 125.1 | 14.161 |
| 125 | 27.7738 | 9.0 | 140.1 | 128.2 | 15.959 |

By 150 K the least free energy has left the volumes in the fit, and no value is given.

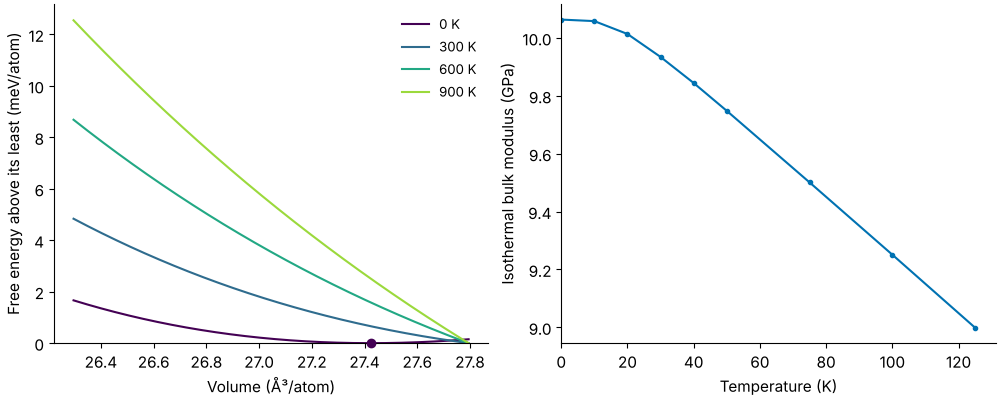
The fitted quasi-harmonic free energy of S5 against volume, each curve measured from its own lowest value, with a dot on each minimum that lies inside the range (left). The bulk modulus is the curvature at the minimum (right).

#### Error bars

The first-order calculation was repeated with a supercell of 660 atoms, a mesh of 10×8×4 and strains of ±1.0%. Its lowest mode is 0.09i THz. At 300 K the two runs give the following.

| Run | α along a (10⁻⁶/K) | along b | along c | α volume | γ = αBV/Cv | Static B (GPa) | Cp (J/(K mol of atoms)) | Entropy (J/(K mol of atoms)) |
| --- | --- | --- | --- | --- | --- | --- | --- | --- |
| Main | 17.78 | 54.39 | 60.10 | 134.54 | 1.05 | 10.25 | 22.56 | 34.32 |
| Repeated | 18.69 | 52.18 | 59.91 | 133.92 | 1.04 | 10.28 | 22.56 | 34.31 |

The route over volume ends at 125 K, so the two theories' difference there is carried to 300 K in proportion to the temperature.

The potential was tested against r²SCAN+rVV10 in a cell of 22 atoms of S5, at rest and with every atom moved at random by about 0.06 Å along each axis, one way and then the opposite way. The part of the forces that changes sign is harmonic, and the part that keeps its sign is anharmonic.

| Part | DFT's rms force (eV/Å) | The potential's over DFT's, by least squares | Rms miss |
| --- | --- | --- | --- |
| Harmonic | 0.9447 | 1.02 | 2% |
| Anharmonic | 0.2055 | 1.00 | 1% |

Scaling each set of constants to match DFT gives a further row. The expansion goes as the cubic constants over the square of the harmonic ones, γ as their plain ratio, B as the harmonic ones, and the entropy as −1.5R times their logarithm.

| Value | Source | Arithmetic | Change |
| --- | --- | --- | --- |
| Volume expansion, first order (10⁻⁶/K) | supercell, mesh and strain | 133.92 − 134.54 | −0.62 |
| Volume expansion, first order (10⁻⁶/K) | the two theories | (140.07 − 128.20) × 300/125 | 28.49 |
| Volume expansion, first order (10⁻⁶/K) | the potential against DFT | 134.54 × (1.02²/1.00 − 1) | 5.44 |
| Grüneisen parameter, αBV/Cv | supercell, mesh and strain | 1.04 − 1.05 | −0.01 |
| Grüneisen parameter, αBV/Cv | the two theories | 28.49 × 0.0078, which is BV/Cv in 10⁶ K | 0.22 |
| Grüneisen parameter, αBV/Cv | the potential against DFT | 1.05 × (1.02/1.00 − 1) | 0.02 |
| Cp (J/(K mol of atoms)) | supercell, mesh and strain | 22.56 − 22.56 | 0.00 |
| Cp (J/(K mol of atoms)) | the expansion's bar | 2 × 29.01/134.54 × 0.92, which is Cp − Cv | 0.40 |
| Vibrational entropy (J/(K mol of atoms)) | supercell, mesh and strain | 34.31 − 34.32 | −0.01 |
| Vibrational entropy (J/(K mol of atoms)) | the potential against DFT | 1.5R × ln 1.02 | 0.25 |
| Static bulk modulus (GPa) | supercell, mesh and strain | 10.28 − 10.25 | 0.03 |
| Static bulk modulus (GPa) | the potential against DFT | 10.25 × (1/1.02 − 1) | −0.20 |

A value's bar is the root of the sum of the squares of its changes, and at least one in the last place that is printed.

### The polymorph's values

| At 300 K | Value | Error bar | The bar covers |
| --- | --- | --- | --- |
| Volume expansion, first order (10⁻⁶/K) | 134.5 | ±29.0 | supercell, mesh and strain; the two theories; the potential against DFT |
| Grüneisen parameter, αBV/Cv | 1.05 | ±0.22 | supercell, mesh and strain; the two theories; the potential against DFT |
| Cp (J/(K mol of atoms)) | 22.56 | ±0.40 | supercell, mesh and strain; the expansion's bar |
| Vibrational entropy (J/(K mol of atoms)) | 34.32 | ±0.25 | supercell, mesh and strain; the potential against DFT |
| Static bulk modulus (GPa) | 10.2 | ±0.2 | supercell, mesh and strain; the potential against DFT |
| Cp (J/(g K)) | 0.458 | ±0.008 | supercell, mesh and strain; the expansion's bar |
| Debye temperature of the hot limit, from the mean square frequency (K) | 553 | not calculated | nothing |

The linear expansion of S5 at 300 K, to first order and in 10⁻⁶/K, is:

| Run | Along a | Along b | Along c | Least principal value | Middle | Greatest |
| --- | --- | --- | --- | --- | --- | --- |
| Main | 17.8 | 54.4 | 60.1 | 16.5 | 46.2 | 71.9 |
| Repeated with other settings | 18.7 | 52.2 | 59.9 | 18.3 | 44.7 | 70.8 |

As a test, six supercells were drawn from the harmonic phonons' own distribution of displacements, with zero-point motion. This is the rms force that the harmonic constants miss in them, as a share of the whole, at the first of 100, 300 and 600 K where it passes 40%. The test's supercell is smaller than the phonons', and has harmonic constants of its own. A large share need not shift an element's mean frequency much.

| T (K) | All atoms of S5 | Si | Cl | Se |
| --- | --- | --- | --- | --- |
| 300 | 31% | 23% | 46% | 20% |
| 600 | 47% | 32% | 67% | 29% |

No bar covers anharmonicity beyond the quasi-harmonic level or the functional's error. The test against DFT enters only as overall ratios of the forces in a fixed cell, and strains nothing, so the potential's error can be far over these bars, most of all in the bulk modulus. With the force constants interpolated between the supercell's own wave vectors, S5 has imaginary modes down to 0.07i THz, which are left out of any sum that meets them. At q = (−1/31, 2/31, −3/31) in the conventional cell's reciprocal axes, interpolation gives 0.07i THz, and a supercell that holds that wave vector gives 0.12 THz. So that mode is an artefact of the interpolation. In S5 47% of the rms force at 600 K isn't harmonic, so its values at that temperature and above are rough. For Cl in S5 46% of the rms force isn't harmonic at 300 K, so that element's motion is rough from there. No separate long-range electric term is added to the phonons, so the splitting of longitudinal from transverse optical modes is missing at Γ and rough near it. Values above room temperature assume that the phase survives.

## Thermal conductivity of the lattice of polymorph S5

The phonons here are calculated in the learned interatomic potential that was used for the structure search.

Phonons carry heat in two ways. Each mode travels as a particle until it is scattered, which gives κ = Σ c·v·v·τ/V from its heat capacity c, group velocity v and lifetime τ. Where branches lie closer together than their widths, heat also passes between them like a wave. That second part, the coherence, comes from the terms of the Green–Kubo formula that join two different branches at one wave vector, each weighted by a Lorentzian of their difference in frequency with the sum of their widths. It is negligible in simple crystals, but its share grows with temperature, and it can dominate in large or soft cells. Both need the modes' widths, and so the cubic part of the energy.

### Polymorph S5

The structure (22 atoms in the primitive cell) is at rest in the potential, and its harmonic constants come from a supercell of 1496 atoms.

#### How anharmonic it is

Six supercells were drawn at each temperature from the harmonic phonons' own distribution of displacements, with zero-point motion and without modes under 0.3 THz. The measure is the rms of the force that the harmonic constants miss, over the rms of the whole force. The test's supercell is smaller than the phonons', and has harmonic constants of its own. Perturbation theory is taken here to be rough where that passes 0.4.

| T (K) | All atoms | Si | Cl | Se |
| --- | --- | --- | --- | --- |
| 100 | 0.178 | 0.154 | 0.237 | 0.149 |
| 300 | 0.312 | 0.233 | 0.460 | 0.197 |
| 600 | 0.466 | 0.318 | 0.673 | 0.287 |

#### Third-order force constants

Each atom of the primitive cell was moved by ±0.03 Å along each axis, together with each atom within 6.59 Å of it, in a supercell of 88 atoms. That took 34,416 supercells. From the force F on a third atom, Φ = −[F(+,+) − F(+,−) − F(−,+) + F(−,−)]/(4h²), where h is the step. The constants were kept for the 23,080 ordered sets of three atoms, the first in the primitive cell, that all lie within that range of one another. They should not depend on the order of the three, and averaging over the orders changed them by 0.31%. They should also sum to zero over any one atom, since moving the whole crystal costs nothing. The cut-off breaks that rule slightly, and restoring it changed them by 0.39%.

#### Widths

A mode decays into two others, or merges with one, at a rate given by the golden rule, and its width is that rate over 2π. The sum runs over a mesh of 315 wave vectors, of which 158 are distinct, with tetrahedra for the conservation of energy. Natural isotopes add a width that doesn't depend on temperature. Widths here are full widths in THz, and a lifetime is τ = 1/(2π × width). These are the optical modes at Γ. The rule fails for a mode that is wider than its frequency, and overstates the isotopes' width in a flat branch. No separate long-range electric term is added to the phonons, so the splitting of longitudinal from transverse optical modes is missing at Γ and rough near it.

| Mode | THz | Width at 100 K | 300 K | 600 K | From isotopes | Lifetime at 300 K (ps) |
| --- | --- | --- | --- | --- | --- | --- |
| 4 | 0.45 | 0.0083 | 0.0256 | 0.0514 | 0.0000 | 6.21 |
| 5 | 0.78 | 0.0144 | 0.0443 | 0.0887 | 0.0001 | 3.59 |
| 6 | 1.22 | 0.0113 | 0.0344 | 0.0689 | 0.0022 | 4.35 |
| 7 | 1.29 | 0.0097 | 0.0295 | 0.0592 | 0.0036 | 4.81 |
| 8 | 1.38 | 0.0165 | 0.0495 | 0.0989 | 0.0011 | 3.15 |
| 9 | 1.42 | 0.0076 | 0.0239 | 0.0480 | 0.0007 | 6.49 |
| 10 | 1.46 | 0.0077 | 0.0236 | 0.0473 | 0.0011 | 6.43 |
| 11 | 1.48 | 0.0077 | 0.0233 | 0.0466 | 0.0012 | 6.52 |
| 12 | 1.62 | 0.0128 | 0.0385 | 0.0771 | 0.0014 | 3.99 |
| 13 | 1.65 | 0.0465 | 0.1385 | 0.2769 | 0.0018 | 1.13 |
| 14 | 1.66 | 0.0116 | 0.0351 | 0.0702 | 0.0020 | 4.29 |
| 15 | 1.70 | 0.0129 | 0.0396 | 0.0795 | 0.0008 | 3.94 |
| 16 | 1.77 | 0.0174 | 0.0536 | 0.1076 | 0.0009 | 2.92 |
| 17 | 1.88 | 0.0199 | 0.0614 | 0.1234 | 0.0023 | 2.50 |
| 18 | 2.12 | 0.0100 | 0.0316 | 0.0636 | 0.0008 | 4.91 |
| 19 | 2.17 | 0.0136 | 0.0423 | 0.0851 | 0.0007 | 3.70 |
| 20 | 2.26 | 0.0116 | 0.0367 | 0.0740 | 0.0007 | 4.25 |
| 21 | 2.44 | 0.0117 | 0.0358 | 0.0719 | 0.0014 | 4.28 |
| 22 | 2.71 | 0.0133 | 0.0413 | 0.0833 | 0.0025 | 3.63 |
| 23 | 2.91 | 0.0142 | 0.0430 | 0.0865 | 0.0007 | 3.65 |
| 24 | 3.05 | 0.0121 | 0.0370 | 0.0742 | 0.0032 | 3.96 |
| 25 | 3.26 | 0.0118 | 0.0374 | 0.0755 | 0.0010 | 4.15 |
| 26 | 3.27 | 0.0179 | 0.0537 | 0.1077 | 0.0007 | 2.92 |
| 27 | 3.79 | 0.0142 | 0.0690 | 0.1481 | 0.0010 | 2.27 |
| 28 | 4.05 | 0.0075 | 0.0231 | 0.0465 | 0.0033 | 6.03 |
| 29 | 4.43 | 0.0083 | 0.0242 | 0.0484 | 0.0024 | 5.99 |
| 30 | 4.45 | 0.0026 | 0.0078 | 0.0158 | 0.0414 | 3.23 |
| 31 | 4.60 | 0.0261 | 0.0930 | 0.1893 | 0.0208 | 1.40 |
| 32 | 4.61 | 0.0125 | 0.0441 | 0.0899 | 0.0157 | 2.66 |
| 33 | 4.67 | 0.0105 | 0.0372 | 0.0757 | 0.0076 | 3.56 |
| 34 | 4.79 | 0.0117 | 0.0328 | 0.0652 | 0.0042 | 4.30 |
| 35 | 5.14 | 0.0069 | 0.0232 | 0.0474 | 0.0062 | 5.42 |
| 36 | 5.58 | 0.0055 | 0.0216 | 0.0454 | 0.0000 | 7.37 |
| 37 | 6.27 | 0.0074 | 0.0262 | 0.0543 | 0.0000 | 6.08 |
| 38 | 6.47 | 0.0223 | 0.0593 | 0.1172 | 0.0181 | 2.06 |
| 39 | 6.57 | 0.0314 | 0.0835 | 0.1655 | 0.0313 | 1.39 |
| 40 | 6.57 | 0.0123 | 0.0327 | 0.0646 | 0.0139 | 3.42 |
| 41 | 6.63 | 0.0014 | 0.0051 | 0.0113 | 0.0294 | 4.62 |
| 42 | 6.65 | 0.0160 | 0.0426 | 0.0845 | 0.0104 | 3.00 |
| 43 | 6.66 | 0.0084 | 0.0221 | 0.0436 | 0.0428 | 2.45 |
| 44 | 6.78 | 0.0093 | 0.0491 | 0.1056 | 0.0021 | 3.11 |
| 45 | 7.26 | 0.0181 | 0.0616 | 0.1270 | 0.0000 | 2.58 |
| 46 | 7.41 | 0.0146 | 0.0553 | 0.1151 | 0.0043 | 2.67 |
| 47 | 10.89 | 0.0579 | 0.1609 | 0.3217 | 0.0000 | 0.989 |
| 48 | 11.26 | 0.0210 | 0.0561 | 0.1115 | 0.0000 | 2.84 |
| 49 | 11.62 | 0.0542 | 0.1447 | 0.2876 | 0.0000 | 1.10 |
| 50 | 11.77 | 0.0403 | 0.0979 | 0.1918 | 0.0702 | 0.947 |
| 51 | 12.08 | 0.0173 | 0.0611 | 0.1257 | 0.0000 | 2.60 |
| 52 | 12.73 | 0.0009 | 0.0082 | 0.0195 | the rule fails | none |
| 53 | 12.74 | 0.0007 | 0.0068 | 0.0163 | 1.2318 | 0.128 |
| 54 | 13.30 | 0.0302 | 0.0774 | 0.1519 | 0.0284 | 1.50 |
| 55 | 13.54 | 0.1197 | 0.2792 | 0.5391 | 0.0190 | 0.534 |
| 56 | 13.62 | 0.0236 | 0.0638 | 0.1265 | 0.0054 | 2.30 |
| 57 | 14.34 | 0.0226 | 0.0536 | 0.1037 | 0.0316 | 1.87 |
| 58 | 14.50 | 0.0216 | 0.0491 | 0.0943 | 0.0158 | 2.45 |
| 59 | 14.95 | 0.0095 | 0.0219 | 0.0422 | 0.0340 | 2.84 |
| 60 | 15.12 | 0.0282 | 0.0629 | 0.1202 | 0.0405 | 1.54 |
| 61 | 18.18 | 0.0014 | 0.0038 | 0.0076 | 0.3973 | 0.397 |
| 62 | 18.20 | 0.0017 | 0.0054 | 0.0109 | 0.1457 | 1.05 |
| 63 | 18.25 | 0.0010 | 0.0029 | 0.0057 | 0.0702 | 2.18 |
| 64 | 18.31 | 0.0006 | 0.0013 | 0.0025 | 0.1406 | 1.12 |
| 65 | 18.61 | 0.0009 | 0.0022 | 0.0044 | 0.1906 | 0.825 |
| 66 | 18.94 | 0.0025 | 0.0060 | 0.0116 | 0.0616 | 2.35 |

Over the whole mesh at 300 K, with the branches numbered by frequency and the means weighted by heat capacity:

| Branch | Mean THz | Heat capacity (kJ/(m³ K)) | Mean speed (km/s) | Mean width (THz) | Particle conductivity (mW/(m K)) |
| --- | --- | --- | --- | --- | --- |
| 1 | 0.69 | 22.8 | 0.988 | 0.0671 | 45.4 |
| 2 | 0.81 | 22.9 | 0.928 | 0.0544 | 39.0 |
| 3 | 0.92 | 22.9 | 0.928 | 0.0407 | 43.6 |
| 4 | 1.04 | 23.0 | 0.810 | 0.0399 | 41.6 |
| 5 | 1.14 | 23.0 | 0.747 | 0.0315 | 72.9 |
| 6 | 1.25 | 23.0 | 0.383 | 0.0334 | 7.5 |
| 7 | 1.30 | 22.9 | 0.354 | 0.0312 | 8.3 |
| 8 | 1.37 | 22.9 | 0.332 | 0.0328 | 7.3 |
| 9 | 1.42 | 22.9 | 0.388 | 0.0369 | 9.6 |
| 10 | 1.47 | 22.9 | 0.313 | 0.0462 | 3.8 |
| 11 | 1.53 | 22.9 | 0.349 | 0.0465 | 5.5 |
| 12 | 1.58 | 22.9 | 0.267 | 0.0605 | 2.4 |
| 13 | 1.62 | 22.9 | 0.284 | 0.0624 | 2.7 |
| 14 | 1.68 | 22.9 | 0.385 | 0.0559 | 5.2 |
| 15 | 1.77 | 22.9 | 0.434 | 0.0549 | 9.9 |
| 16 | 1.84 | 22.9 | 0.364 | 0.0581 | 4.8 |
| 17 | 1.92 | 22.9 | 0.323 | 0.0752 | 2.6 |
| 18 | 2.00 | 22.8 | 0.553 | 0.0835 | 12.2 |
| 19 | 2.19 | 22.8 | 0.677 | 0.0370 | 21.9 |
| 20 | 2.33 | 22.8 | 0.621 | 0.0379 | 16.3 |
| 21 | 2.48 | 22.7 | 0.545 | 0.0405 | 14.3 |
| 22 | 2.68 | 22.7 | 0.664 | 0.0426 | 18.0 |
| 23 | 2.89 | 22.6 | 0.555 | 0.0453 | 9.7 |
| 24 | 3.02 | 22.6 | 0.509 | 0.0474 | 8.5 |
| 25 | 3.38 | 22.5 | 0.617 | 0.0349 | 15.9 |
| 26 | 3.47 | 22.4 | 0.636 | 0.0369 | 14.7 |
| 27 | 3.81 | 22.3 | 0.873 | 0.0385 | 38.6 |
| 28 | 4.11 | 22.2 | 0.662 | 0.0270 | 22.2 |
| 29 | 4.36 | 22.1 | 0.319 | 0.0352 | 5.3 |
| 30 | 4.45 | 22.1 | 0.344 | 0.0367 | 5.9 |
| 31 | 4.52 | 22.1 | 0.200 | 0.0394 | 1.4 |
| 32 | 4.58 | 22.0 | 0.270 | 0.0457 | 3.3 |
| 33 | 4.63 | 22.0 | 0.192 | 0.0630 | 2.2 |
| 34 | 4.69 | 22.0 | 0.235 | 0.0921 | 1.2 |
| 35 | 5.03 | 21.8 | 0.721 | 0.0457 | 17.4 |
| 36 | 5.26 | 21.7 | 0.849 | 0.0467 | 18.9 |
| 37 | 6.42 | 21.1 | 0.299 | 0.0735 | 2.2 |
| 38 | 6.49 | 21.1 | 0.094 | 0.1433 | 0.1 |
| 39 | 6.54 | 21.0 | 0.097 | 0.1268 | 0.1 |
| 40 | 6.57 | 21.0 | 0.154 | 0.1057 | 0.6 |
| 41 | 6.61 | 21.0 | 0.077 | 0.1281 | 0.1 |
| 42 | 6.63 | 21.0 | 0.115 | 0.1074 | 0.3 |
| 43 | 6.67 | 21.0 | 0.094 | 0.0878 | 0.3 |
| 44 | 6.71 | 20.9 | 0.111 | 0.0869 | 0.3 |
| 45 | 7.30 | 20.6 | 0.066 | 0.4712 | 0.0 |
| 46 | 7.38 | 20.5 | 0.051 | 0.3371 | 0.0 |
| 47 | 11.01 | 17.9 | 0.263 | 0.2146 | 0.4 |
| 48 | 11.18 | 17.8 | 0.217 | 0.2457 | 0.3 |
| 49 | 11.75 | 17.3 | 0.213 | 0.1749 | 0.3 |
| 50 | 11.84 | 17.2 | 0.382 | 0.1893 | 2.4 |
| 51 | 12.67 | 16.5 | 0.485 | 1.7971 | 11.7 |
| 52 | 12.73 | 16.5 | 0.024 | the rule fails | 0.0 |
| 53 | 12.84 | 16.4 | 0.482 | 0.4901 | 2.8 |
| 54 | 13.12 | 16.2 | 0.597 | 0.0896 | 4.1 |
| 55 | 13.59 | 15.8 | 0.739 | 0.0993 | 5.9 |
| 56 | 13.83 | 15.5 | 0.805 | 0.0933 | 6.5 |
| 57 | 14.33 | 15.1 | 0.751 | 0.0971 | 7.1 |
| 58 | 14.57 | 14.9 | 0.950 | 0.0818 | 11.5 |
| 59 | 15.05 | 14.5 | 0.593 | 0.0835 | 4.4 |
| 60 | 15.20 | 14.4 | 0.378 | 0.1224 | 1.1 |
| 61 | 18.22 | 11.9 | 0.245 | 0.1781 | 0.4 |
| 62 | 18.25 | 11.8 | 0.239 | 0.1733 | 0.3 |
| 63 | 18.39 | 11.7 | 0.405 | 0.1170 | 1.1 |
| 64 | 18.56 | 11.6 | 0.585 | 0.0954 | 4.9 |
| 65 | 18.74 | 11.4 | 0.606 | 0.0783 | 4.7 |
| 66 | 18.99 | 11.2 | 0.736 | 0.1134 | 7.9 |

The heat capacity comes to 1.32 MJ/(m³ K), and the last column to 0.642 W/(m K). The mean mode moves at 0.44 km/s and has a width of 0.14 THz, against a mean spacing between branches of 19.53/66 = 0.30 THz. Weighted by the particle conductivity, the median speed is 1.16 km/s, the median lifetime 4.7 ps and the median mean free path 4.8 nm.

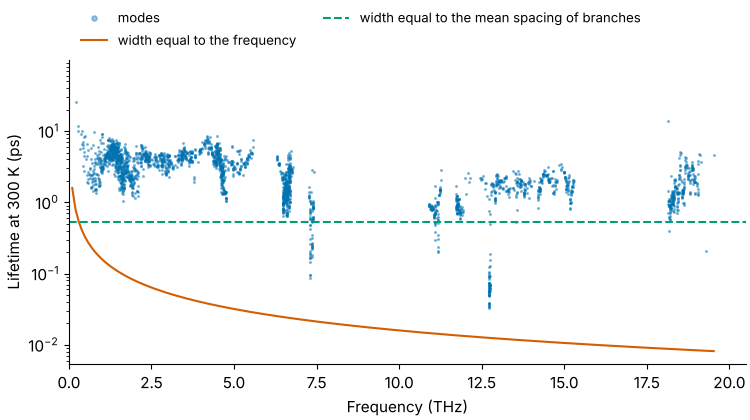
The lifetimes at 300 K of 2,500 modes of S5, picked at random from the mesh's distinct wave vectors. Modes below the dashed line overlap their neighbours, as do some above it where branches crowd. Below the solid line a mode would hardly oscillate, and none of those drawn lies there. The short lifetimes in flat branches from 12.7 THz up are probably artefacts of the rule for isotopes, which fails there.

#### The conductivity

Conductivities are in W/(m K). x, y and z are the Cartesian axes in which the conventional cell's unit vectors are a = (1.000, 0.000, −0.002), b = (−0.001, 1.000, 0.000), c = (−0.122, −0.138, 0.983).

| T (K) | xx | yy | zz | yz | xz | xy | Mean as particles | Mean between branches | Mean in total | Width ÷ frequency, capped at 100%, mean by heat capacity |
| --- | --- | --- | --- | --- | --- | --- | --- | --- | --- | --- |
| 50 | 4.460 | 2.426 | 0.634 | 0.013 | −0.009 | 0.109 | 2.455 | 0.052 | 2.507 | 0.5% |
| 100 | 2.831 | 1.612 | 0.347 | 0.006 | −0.005 | 0.049 | 1.513 | 0.084 | 1.597 | 0.8% |
| 150 | 2.120 | 1.256 | 0.264 | 0.004 | −0.003 | 0.033 | 1.108 | 0.106 | 1.214 | 1.0% |
| 200 | 1.728 | 1.065 | 0.228 | 0.003 | −0.003 | 0.025 | 0.885 | 0.122 | 1.007 | 1.3% |
| 300 | 1.309 | 0.854 | 0.198 | 0.003 | −0.002 | 0.019 | 0.642 | 0.145 | 0.787 | 1.7% |
| 400 | 1.085 | 0.735 | 0.184 | 0.003 | −0.003 | 0.015 | 0.508 | 0.160 | 0.668 | 2.2% |
| 500 | 0.945 | 0.658 | 0.177 | 0.003 | −0.003 | 0.012 | 0.422 | 0.171 | 0.593 | 2.7% |
| 600 | 0.848 | 0.604 | 0.172 | 0.003 | −0.003 | 0.011 | 0.362 | 0.179 | 0.542 | 3.2% |
| 750 | 0.750 | 0.549 | 0.170 | 0.003 | −0.004 | 0.009 | 0.300 | 0.190 | 0.490 | 4.0% |
| 900 | 0.684 | 0.512 | 0.169 | 0.003 | −0.005 | 0.007 | 0.256 | 0.199 | 0.455 | 4.8% |

At 300 K the principal values are 0.197, 0.853 and 1.31, and the terms between branches give 18% of the mean. From 300 to 600 K the mean goes as T to the power −0.54, where particles with a classical heat capacity would give −1. The value at 50 K hangs on few modes, and is the least sure.

With the heat capacity C, the mean conductivity gives the diffusivity κ/C, which sets how fast a change of temperature spreads, and the effusivity √(κC), which sets how much heat a surface takes up.

| T (K) | κ (W/(m K)) | C (MJ/(m³ K)) | Diffusivity (mm²/s) | Effusivity (W √s/(m² K)) |
| --- | --- | --- | --- | --- |
| 100 | 1.60 | 0.844 | 1.89 | 1160 |
| 300 | 0.787 | 1.32 | 0.597 | 1020 |
| 600 | 0.542 | 1.46 | 0.371 | 890 |

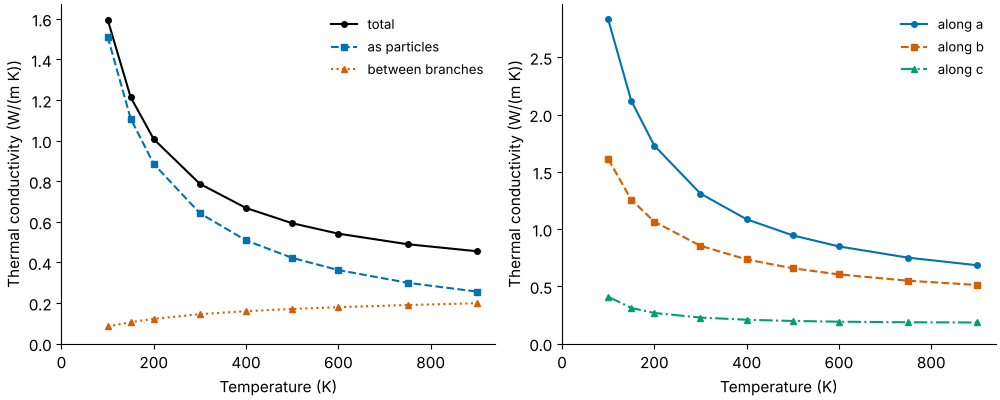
The lattice's thermal conductivity of S5, from the first run (on a mesh, with Lorentzian lines), as the mean over directions with its two parts (left), and in total along the conventional cell's axes (right).

#### Which phonons carry it

| Frequency (THz) | Particle conductivity at 300 K (mW/(m K)) |
| --- | --- |
| 0.00 to 0.98 | 175.4 |
| 0.98 to 1.95 | 137.5 |
| 1.95 to 2.93 | 88.0 |
| 2.93 to 3.91 | 59.7 |
| 3.91 to 4.88 | 65.0 |
| 4.88 to 5.86 | 34.3 |
| 5.86 to 6.83 | 4.0 |
| 6.83 to 7.81 | 0.0 |
| 7.81 to 8.79 | 0.0 |
| 8.79 to 9.76 | 0.0 |
| 9.76 to 10.74 | 0.0 |
| 10.74 to 11.72 | 0.8 |
| 11.72 to 12.69 | 14.1 |
| 12.69 to 13.67 | 11.5 |
| 13.67 to 14.65 | 23.7 |
| 14.65 to 15.62 | 8.5 |
| 15.62 to 16.60 | 0.0 |
| 16.60 to 17.58 | 0.0 |
| 17.58 to 18.55 | 5.8 |
| 18.55 to 19.53 | 13.6 |

| Mean free path up to (nm) | Share of the particle conductivity |
| --- | --- |
| 0.48 | 0.8% |
| 0.96 | 3.2% |
| 1.9 | 13.2% |
| 3.9 | 39.4% |
| 7.7 | 68.2% |
| 15 | 83.2% |
| 31 | 94.0% |
| 62 | 98.1% |

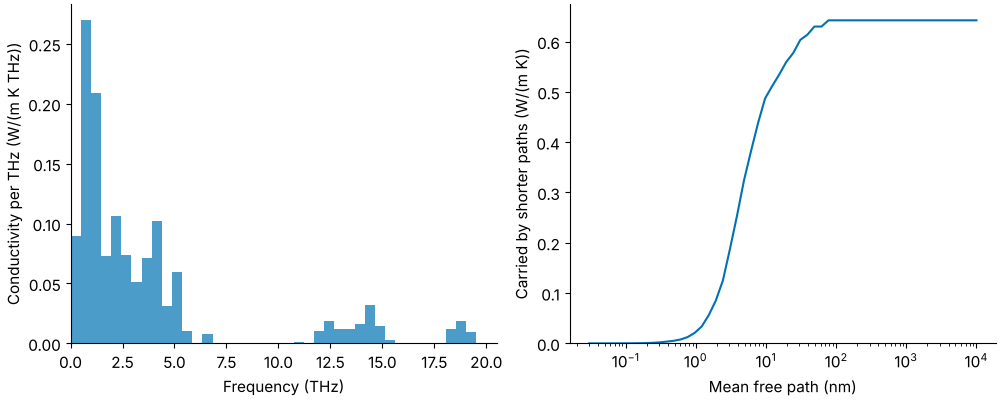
Which phonons of S5 carry the particle part of the conductivity at 300 K, by frequency (left) and accumulated over mean free path (right). Half of it comes from under 2.0 THz, and half from paths shorter than 4.8 nm.

Walls a distance L apart add a rate of about v/L to each mode. This is the mean conductivity with them, taking the terms between branches as unchanged, beside that of an isotopically pure crystal.

| T (K) | Large crystal | L = 10 nm | L = 30 nm | L = 100 nm | L = 1,000 nm | No isotopes |
| --- | --- | --- | --- | --- | --- | --- |
| 100 | 1.60 | 0.646 | 0.979 | 1.29 | 1.55 | unbounded in this theory |
| 300 | 0.787 | 0.548 | 0.663 | 0.738 | 0.781 | unbounded in this theory |
| 600 | 0.542 | 0.453 | 0.501 | 0.527 | 0.540 | unbounded in this theory |

#### Convergence

At 300 K, as means over directions in W/(m K):

| Run | Wave vectors | Range of the constants (Å) | As particles | Between branches | Total |
| --- | --- | --- | --- | --- | --- |
| Main | 315 | 6.59 | 0.642 | 0.145 | 0.787 |
| Coarser mesh | 126 | 6.59 | 0.601 | 0.156 | 0.757 |
| Coarser mesh and shorter range | 126 | 5.41 | 0.686 | 0.152 | 0.839 |

The bar below also uses the test against r²SCAN+rVV10 that was made for the thermal expansion, in which the potential's harmonic forces were 1.02 times DFT's, and its anharmonic ones 1.00 times.

The runs' differences give an error bar on the mean at 300 K. Where the finer mesh gives more, what a mesh misses is taken to go as its spacing. The particle part goes as the harmonic constants to the power 3.5, over the square of the cubic ones, and the coherence roughly as the root of the harmonic ones. Scaling each set to match DFT's forces gives the last two rows.

| Source | Arithmetic | Change (W/(m K)) |
| --- | --- | --- |
| Mesh, carried on to an endless one | (0.787 − 0.757)/(∛(315/126) − 1) | 0.084 |
| Range of the constants | 0.839 − 0.757 | 0.082 |
| The potential against DFT, in the particle part | 0.642 × (1.00²/1.02^3.5 − 1) | −0.043 |
| The potential against DFT, in the coherence | 0.145 × (1/√1.02 − 1) | −0.001 |

The root of the sum of their squares is 0.125 W/(m K).

A finite mesh misses the longest sound waves, and relaxation times treat collisions that keep the crystal momentum as if they resisted the flow. Both tend to make the value too low, and leaving out four-phonon scattering and defects makes it too high.

### The polymorph's values

At 300 K the mean is 0.79 ± 0.13 W/(m K). That bar is the mean's alone, and covers the mesh and the range of the third-order constants, and the potential's difference from DFT. It doesn't cover the harmonic supercell's size, four-phonon scattering, the shift of frequencies with temperature or defects, which may matter more.

At 300 K S5 conducts 1.31, 0.854 and 0.227 W/(m K) along its conventional axes a, b and c. Half of its particle part comes from mean free paths under 4.8 nm, and grains of 30 nm would bring the mean down to 0.663 W/(m K).

The formula for the coherence counts beating within one layer, chain or molecular unit as flow, even where no force joins that unit to the next. So it can overstate the conductivity across weak bonds, and with it the mean, which the bar doesn't cover. With the force constants interpolated between the supercell's own wave vectors, S5 has imaginary modes down to 0.07i THz, which are left out of any sum that meets them. At q = (−1/31, 2/31, −3/31) in the conventional cell's reciprocal axes, interpolation gives 0.07i THz, and a supercell that holds that wave vector gives 0.12 THz. So that mode is an artefact of the interpolation. In S5 47% of the rms force at 600 K isn't harmonic, so its values at that temperature and above are rough. For Cl in S5 46% of the rms force isn't harmonic at 300 K, so that element's motion is rough from there. No separate long-range electric term is added to the phonons, so the splitting of longitudinal from transverse optical modes is missing at Γ and rough near it. The values are for a perfect crystal, and assume that the phase survives at each temperature.



Further known sources of error: the Lorentzian lines, which overstate the terms between branches; a numerical error that none of the above covers.

## Inelastic neutron scattering of polymorph S5

The phonons here are calculated in the learned interatomic potential that was used for the structure search.

A neutron that creates a phonon loses that phonon's energy, so the scattering at each momentum transfer Q maps the spectrum. For one mode of angular frequency ω and eigenvector e, the strength is |Σ b·exp(−Q·U·Q/2)·(Q·e)/√m|²·(n + 1)·ħ/(2ω). Σ runs over the primitive cell's N atoms, b is the natural element's coherent scattering length in pymatgen's table, U the atom's mean square displacement, m its mass and n the mode's occupation. The dynamical matrix is taken at Q with the atoms' positions in its phases, so e already holds the phase factor through which the atoms interfere. S(Q, E) is the sum of the strengths in an energy bin, averaged over the directions of Q, and divided by N and by the bin's width. Modes under 0.1 THz are left out.

### Polymorph S5

The phonons are the learned potential's, from a supercell of 1496 atoms. In each of 40 shells of Q, 0.25 1/Å thick, 100 vectors were drawn at random. The table gives S(Q, E) in thousandths of fm² per meV and atom, averaged over ranges of Q in 1/Å. Empty rows are skipped. Below the optical modes the scattering comes from few of the vectors, and is the least sure. Warming fills the low modes, but its thermal factor also weakens every one-phonon line, so the warm spectrum can lie under the cold one at high energies.

| Energy (meV) | 20 K, Q 0 to 2 | 20 K, Q 2 to 4 | 20 K, Q 4 to 6 | 20 K, Q 6 to 8 | 20 K, Q 8 to 10 | 300 K, Q 2 to 10 |
| --- | --- | --- | --- | --- | --- | --- |
| 0.0 to 2.1 | 6.7 | 125.8 | 143.8 | 282.0 | 434.6 | 630.2 |
| 2.1 to 4.2 | 26.9 | 238.0 | 499.5 | 926.9 | 1098.4 | 961.0 |
| 4.2 to 6.3 | 48.5 | 398.5 | 926.0 | 1569.5 | 1965.3 | 1000.2 |
| 6.3 to 8.4 | 32.3 | 239.1 | 594.2 | 1035.8 | 1349.9 | 596.0 |
| 8.4 to 10.5 | 5.3 | 43.8 | 106.1 | 176.2 | 303.5 | 170.5 |
| 10.5 to 12.6 | 3.3 | 27.0 | 69.0 | 116.5 | 186.2 | 102.6 |
| 12.6 to 14.7 | 1.7 | 16.5 | 41.5 | 73.5 | 121.3 | 57.0 |
| 14.7 to 16.8 | 0.8 | 10.8 | 25.9 | 49.5 | 70.0 | 33.5 |
| 16.8 to 18.9 | 7.0 | 48.7 | 110.8 | 198.3 | 264.8 | 65.5 |
| 18.9 to 21.0 | 6.8 | 45.7 | 107.3 | 188.9 | 249.4 | 49.5 |
| 21.0 to 23.1 | 0.5 | 5.7 | 13.6 | 26.6 | 44.3 | 16.7 |
| 25.2 to 27.3 | 5.0 | 38.2 | 87.0 | 151.7 | 210.9 | 35.3 |
| 27.3 to 29.4 | 4.5 | 36.4 | 89.0 | 146.2 | 198.3 | 29.9 |
| 29.4 to 31.5 | 1.2 | 7.0 | 18.6 | 35.0 | 54.2 | 16.4 |
| 44.1 to 46.2 | 0.6 | 2.3 | 7.3 | 12.1 | 18.5 | 5.1 |
| 46.2 to 48.3 | 0.3 | 1.1 | 3.4 | 6.2 | 9.2 | 2.5 |
| 48.3 to 50.4 | 0.7 | 3.1 | 10.0 | 17.1 | 22.6 | 7.2 |
| 50.4 to 52.5 | 0.0 | 0.3 | 0.5 | 1.5 | 2.2 | 0.6 |
| 52.5 to 54.6 | 3.6 | 15.8 | 38.3 | 65.5 | 90.1 | 13.1 |
| 54.6 to 56.7 | 0.4 | 1.8 | 5.7 | 9.7 | 14.5 | 4.0 |
| 56.7 to 58.8 | 0.3 | 1.4 | 5.1 | 8.1 | 13.2 | 3.4 |
| 58.8 to 60.9 | 0.6 | 2.1 | 6.6 | 12.0 | 16.8 | 4.5 |
| 60.9 to 63.0 | 0.6 | 2.4 | 7.1 | 12.9 | 17.3 | 4.7 |
| 63.0 to 65.1 | 0.1 | 0.3 | 1.2 | 2.2 | 3.6 | 0.8 |
| 73.5 to 75.6 | 0.6 | 3.0 | 9.6 | 12.7 | 20.6 | 2.2 |
| 75.6 to 77.7 | 1.4 | 6.0 | 19.6 | 25.3 | 41.2 | 4.5 |
| 77.7 to 79.8 | 0.6 | 2.8 | 8.1 | 11.6 | 16.4 | 1.9 |
| 79.8 to 81.9 | 0.0 | 0.1 | 0.3 | 0.2 | 0.6 | 0.1 |

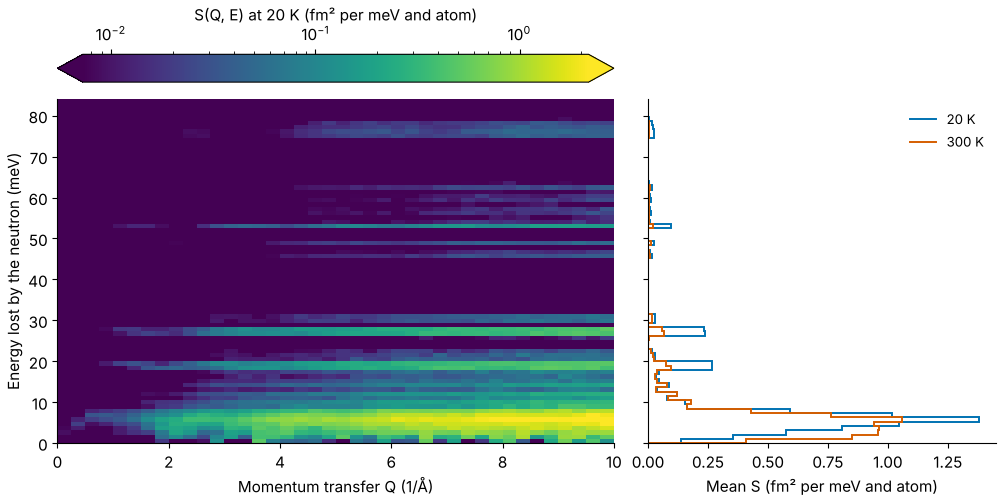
The coherent one-phonon scattering by a powder of S5 at 20 K (left, on a logarithmic scale), and its mean over Q from 2 to 10 1/Å at two temperatures (right). The speckle comes from sampling 100 vectors in each shell of Q.

These are the peaks of the mean spectrum at 20 K. A peak is a bin, 1.05 meV wide, that stands over three combined standard errors above the dip between it and any higher one. The search starts after the first bin that lies wholly above 0.1 THz, and at most the ten highest are listed.

| Energy (meV) | THz | S (fm² per meV and atom) | Standard error of S over ten batches of directions |
| --- | --- | --- | --- |
| 5.8 | 1.40 | 1.3813 | ±0.0163 |
| 12.1 | 2.92 | 0.1219 | ±0.0021 |
| 14.2 | 3.43 | 0.0889 | ±0.0024 |
| 19.4 | 4.70 | 0.2664 | ±0.0020 |
| 26.8 | 6.47 | 0.2380 | ±0.0034 |
| 29.9 | 7.24 | 0.0290 | ±0.0007 |
| 45.7 | 11.04 | 0.0184 | ±0.0005 |
| 48.8 | 11.80 | 0.0253 | ±0.0004 |
| 53.0 | 12.82 | 0.0956 | ±0.0009 |
| 76.1 | 18.41 | 0.0264 | ±0.0004 |

### Limits

As a test, six supercells were drawn from the harmonic phonons' own distribution of displacements, with zero-point motion. This is the rms force that the harmonic constants miss in them, as a share of the whole, at the first of 100, 300 and 600 K where it passes 40%. The test's supercell is smaller than the phonons', and has harmonic constants of its own. A large share need not shift an element's mean frequency much.

| T (K) | All atoms of S5 | Si | Cl | Se |
| --- | --- | --- | --- | --- |
| 300 | 31% | 23% | 46% | 20% |
| 600 | 47% | 32% | 67% | 29% |

The bars cover the sampling alone. Incoherent scattering, absorption, scattering by several phonons and the modes' widths are left out, as is which Q and E an instrument can reach. With the force constants interpolated between the supercell's own wave vectors, S5 has imaginary modes down to 0.07i THz, which are left out of any sum that meets them. At q = (−1/31, 2/31, −3/31) in the conventional cell's reciprocal axes, interpolation gives 0.07i THz, and a supercell that holds that wave vector gives 0.12 THz. So that mode is an artefact of the interpolation. In S5 47% of the rms force at 600 K isn't harmonic, so its values at that temperature and above are rough. For Cl in S5 46% of the rms force isn't harmonic at 300 K, so that element's motion is rough from there. No separate long-range electric term is added to the phonons, so the splitting of longitudinal from transverse optical modes is missing at Γ and rough near it.

## Powder patterns and thermal motion of polymorph S5

DFT here is VASP in r²SCAN+rVV10.

The phonons here are calculated in the learned interatomic potential that was used for the structure search.

A powder pattern is how a laboratory would recognise the phase. The lines' places follow from the cell by Bragg's law, λ = 2d sin θ, and their strengths from the structure factor F = Σ f·exp(−2π² g·U·g)·exp(2πi g·r), summed over the atoms. Here g is the reciprocal vector of length 1/d, r an atom's place, U its tensor of mean square displacements, and f its scattering strength. For X-rays f starts at the atomic number and falls with sin θ/λ, and for neutrons it's a fixed length, which doesn't grow with the atomic number. Both come from standard tables for neutral, natural atoms. The wavelength is set to λ = 1.5406 Å (copper Kα₁) throughout.

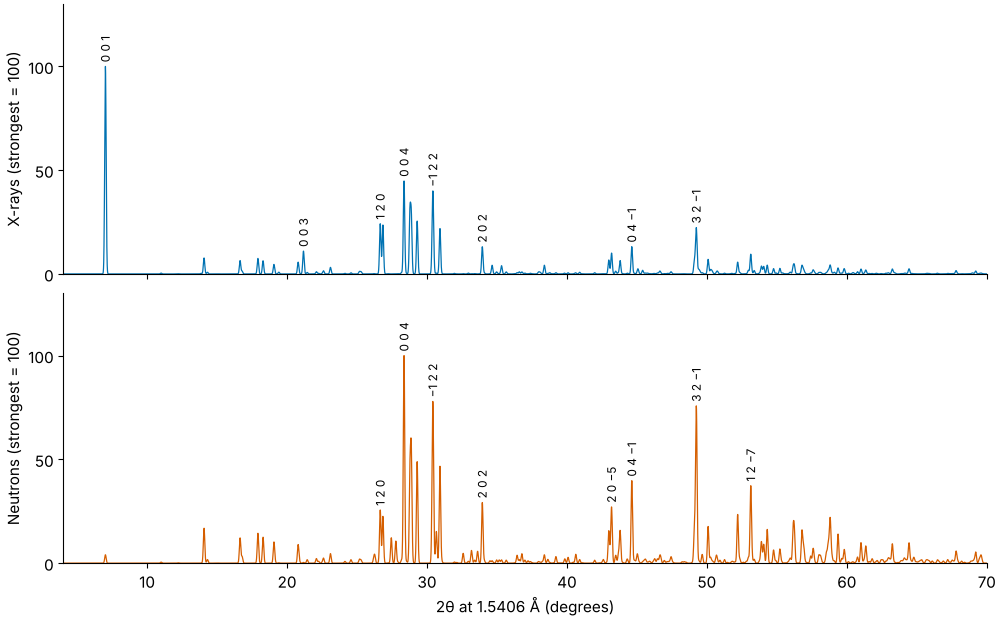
The calculated powder pattern of S5, for X-rays (top) and neutrons (bottom). Lines are given a full width of 0.12°, and some strong peaks are labelled, in the conventional cell of S5, by the reflection that adds the most at their top.

### Polymorph S5

DFT's static cell, in P-1, has a = 6.201, b = 7.984 and c = 12.581 Å, with α = 98.3°, β = 97.5° and γ = 90.0°. The thermal strain comes from the learned potential's phonons in twelve strained cells. To first order it is the elastic compliance times Σ E·γ/V, where E is a mode's energy with its zero-point part, γ its Grüneisen tensor and V the volume. At 300 K that gives 0.60%, 1.65% and 1.84% along a, b and c. The cell then has a = 6.239, b = 8.116 and c = 12.812 Å, with α = 97.8°, β = 97.6° and γ = 90.0°, which is 4.2% larger in volume. The fractional coordinates are left as DFT's.

#### Thermal motion

An atom of mass m has U = Σ E·e·e*/(m·ω²), averaged over the mesh's wave vectors and summed over the branches, where E is a mode's energy with its zero-point part and e the atom's part of its eigenvector. These come from the learned potential's harmonic phonons, on a mesh of 12×10×6. A finite mesh misses a little of the longest waves' motion. At 300 K the distinct sites have the following, in Å², with B = 8π²U for the mean.

| Element and Wyckoff letter | x | y | z | Least U | Middle | Greatest | Mean U | B |
| --- | --- | --- | --- | --- | --- | --- | --- | --- |
| Si i | 0.5668 | 0.3489 | 0.4332 | 0.0124 | 0.0175 | 0.0246 | 0.0182 | 1.44 |
| Si i | 0.0657 | 0.1197 | 0.4319 | 0.0126 | 0.0169 | 0.0227 | 0.0174 | 1.37 |
| Si i | 0.1583 | 0.2398 | 0.9384 | 0.0289 | 0.0411 | 0.0428 | 0.0376 | 2.97 |
| Cl i | 0.7846 | 0.7217 | 0.8979 | 0.0289 | 0.0715 | 0.0824 | 0.0609 | 4.81 |
| Cl i | 0.2899 | 0.0183 | 0.8819 | 0.0400 | 0.0535 | 0.0896 | 0.0610 | 4.82 |
| Cl i | 0.7078 | 0.5676 | 0.1207 | 0.0387 | 0.0533 | 0.0791 | 0.0570 | 4.50 |
| Cl i | 0.8339 | 0.2288 | 0.8900 | 0.0407 | 0.0686 | 0.0834 | 0.0642 | 5.07 |
| Se i | 0.4141 | 0.5910 | 0.3828 | 0.0164 | 0.0219 | 0.0280 | 0.0221 | 1.74 |
| Se i | 0.9163 | 0.8536 | 0.3843 | 0.0174 | 0.0210 | 0.0263 | 0.0216 | 1.70 |
| Se i | 0.6122 | 0.8985 | 0.6387 | 0.0125 | 0.0193 | 0.0320 | 0.0213 | 1.68 |
| Se i | 0.1140 | 0.6659 | 0.6402 | 0.0128 | 0.0175 | 0.0338 | 0.0214 | 1.69 |

| T (K) | Mean U of Si | Mean U of Cl | Mean U of Se |
| --- | --- | --- | --- |
| 0 | 0.0030 | 0.0062 | 0.0024 |
| 100 | 0.0090 | 0.0212 | 0.0076 |
| 200 | 0.0166 | 0.0408 | 0.0145 |
| 300 | 0.0244 | 0.0608 | 0.0216 |
| 400 | 0.0323 | 0.0809 | 0.0287 |
| 600 | 0.0482 | 0.1211 | 0.0429 |
| 900 | 0.0720 | 0.1815 | 0.0643 |

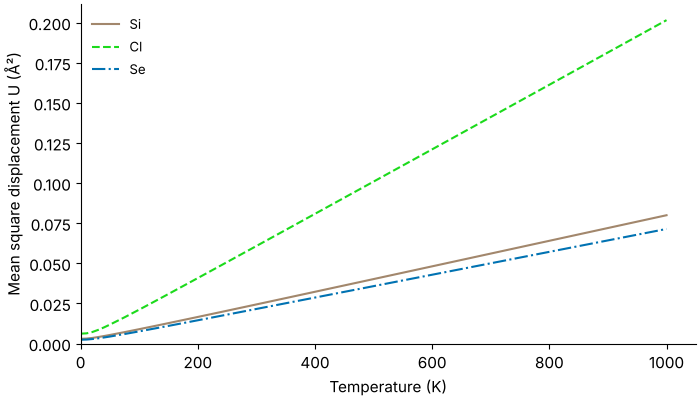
The harmonic mean square displacement along one direction in S5, averaged over directions and over each element's atoms. What remains at 0 K is zero-point motion.

#### The strongest X-ray line, worked through

For 0 0 1, d = 12.5785 Å, so 2θ = 7.02° and sin θ/λ = 0.0398 per Å. Each element's sum is over its atoms in the calculated cell of 22, and holds their phases and thermal factors.

| Element | f (electrons) | Sum, real part | Imaginary part |
| --- | --- | --- | --- |
| Si | 13.63 | −1.790 | 0.000 |
| Cl | 16.69 | 6.033 | 0.000 |
| Se | 33.54 | −5.519 | 0.000 |

Adding f times each sum gives |F| = 108.8 electrons. The line's strength is |F|² times the number of equivalent reflections, 2, times the Lorentz and polarisation factor (1 + cos²2θ)/(sin²θ·cos θ) = 530.3. Neutrons have the same form without the factor 1 + cos²2θ.

#### Lines

From 2θ = 3.1° to 70°, 164 distinct reflections reach 1% of the strongest for X-rays or for neutrons. These are the 150 strongest. Reflections that overlap are listed apart.

| h k l | d (Å) | 2θ (°) | Equivalents | X-ray F (electrons) | X-ray strength (strongest = 100) | Neutron F (fm) | Neutron strength (strongest = 100) |
| --- | --- | --- | --- | --- | --- | --- | --- |
| 0 0 1 | 12.5785 | 7.02 | 2 | 108.8 | 100.0 | 6.4 | 4.0 |
| 0 0 2 | 6.2893 | 14.07 | 2 | 60.9 | 7.7 | 25.9 | 16.8 |
| 1 0 0 | 6.1827 | 14.31 | 2 | 20.1 | 0.8 | 8.4 | 1.7 |
| 0 1 −2 | 5.3222 | 16.64 | 2 | 66.1 | 6.4 | 25.9 | 12.1 |
| 1 0 1 | 5.2765 | 16.79 | 2 | 30.3 | 1.3 | 13.3 | 3.1 |
| 1 −1 0 | 4.9464 | 17.92 | 2 | 76.8 | 7.5 | 30.4 | 14.4 |
| 1 1 −1 | 4.8476 | 18.29 | 2 | 71.3 | 6.2 | 28.8 | 12.5 |
| 0 1 2 | 4.6521 | 19.06 | 2 | 63.7 | 4.5 | 26.4 | 9.7 |
| 1 1 1 | 4.2687 | 20.79 | 2 | 78.0 | 5.7 | 27.5 | 8.8 |
| 0 0 3 | 4.1928 | 21.17 | 2 | 110.8 | 11.0 | 5.7 | 0.4 |
| 1 0 2 | 4.1411 | 21.44 | 2 | 28.8 | 0.7 | 12.2 | 1.6 |
| 0 2 0 | 4.0195 | 22.10 | 2 | 36.2 | 1.1 | 14.6 | 2.2 |
| −1 1 2 | 3.9304 | 22.60 | 2 | 43.7 | 1.5 | 15.5 | 2.4 |
| 1 −1 2 | 3.8469 | 23.10 | 2 | 65.1 | 3.2 | 22.0 | 4.6 |
| 0 2 −2 | 3.6209 | 24.57 | 2 | 29.3 | 0.6 | 14.0 | 1.7 |
| 1 1 2 | 3.5355 | 25.17 | 2 | 41.6 | 1.1 | 14.7 | 1.7 |
| 1 −2 0 | 3.3995 | 26.19 | 2 | 17.5 | 0.2 | 16.0 | 1.9 |
| 1 2 −1 | 3.3901 | 26.27 | 2 | 4.1 | 0.0 | 21.7 | 3.5 |
| 1 2 0 | 3.3411 | 26.66 | 2 | 208.8 | 24.1 | 59.5 | 25.6 |
| 1 −2 1 | 3.3180 | 26.85 | 2 | 207.8 | 23.6 | 56.2 | 22.5 |
| −1 2 1 | 3.2467 | 27.45 | 2 | 3.5 | 0.0 | 42.3 | 12.2 |
| 1 2 −2 | 3.2094 | 27.77 | 2 | 6.5 | 0.0 | 39.9 | 10.6 |
| 1 −1 3 | 3.1641 | 28.18 | 2 | 35.4 | 0.6 | 14.8 | 1.4 |
| 0 0 4 | 3.1446 | 28.36 | 2 | 303.7 | 44.8 | 124.8 | 100.0 |
| 2 0 −1 | 3.0995 | 28.78 | 2 | 245.4 | 28.3 | 80.3 | 40.3 |
| 2 0 0 | 3.0913 | 28.86 | 2 | 17.4 | 0.1 | 24.9 | 3.8 |
| 1 2 1 | 3.0892 | 28.88 | 2 | 237.3 | 26.3 | 87.6 | 47.6 |
| 1 −2 2 | 3.0460 | 29.30 | 2 | 237.1 | 25.5 | 90.0 | 49.0 |
| −1 2 2 | 2.9381 | 30.40 | 2 | 238.0 | 23.7 | 95.5 | 51.4 |
| 2 0 −2 | 2.9338 | 30.44 | 2 | 220.7 | 20.3 | 77.9 | 34.1 |
| 2 0 1 | 2.9131 | 30.67 | 2 | 26.6 | 0.3 | 51.3 | 14.6 |
| 1 2 −3 | 2.8892 | 30.93 | 2 | 232.7 | 21.8 | 92.5 | 46.6 |
| 1 2 2 | 2.7458 | 32.58 | 2 | 21.5 | 0.2 | 30.9 | 4.7 |
| 1 −2 3 | 2.6981 | 33.18 | 2 | 10.7 | 0.0 | 34.8 | 5.8 |
| 2 0 −3 | 2.6640 | 33.61 | 2 | 6.0 | 0.0 | 34.4 | 5.5 |
| 2 0 2 | 2.6383 | 33.95 | 2 | 199.3 | 13.1 | 79.8 | 29.2 |
| 1 −1 4 | 2.6276 | 34.09 | 2 | 37.5 | 0.5 | 16.0 | 1.2 |
| −1 2 3 | 2.5866 | 34.65 | 2 | 113.3 | 4.0 | 15.4 | 1.1 |
| 2 −1 2 | 2.5635 | 34.97 | 2 | 56.7 | 1.0 | 18.9 | 1.6 |
| 0 3 1 | 2.5502 | 35.16 | 2 | 24.5 | 0.2 | 18.8 | 1.5 |
| 1 2 −4 | 2.5388 | 35.33 | 2 | 114.6 | 4.0 | 19.2 | 1.6 |
| 0 0 5 | 2.5157 | 35.66 | 2 | 57.7 | 1.0 | 18.6 | 1.4 |
| 1 −3 1 | 2.4639 | 36.44 | 2 | 47.4 | 0.6 | 30.7 | 3.8 |
| 2 1 2 | 2.4535 | 36.60 | 2 | 60.3 | 1.0 | 20.4 | 1.7 |
| 1 3 0 | 2.4419 | 36.78 | 2 | 56.9 | 0.9 | 33.8 | 4.5 |
| 1 1 −5 | 2.4283 | 36.99 | 2 | 32.2 | 0.3 | 17.7 | 1.2 |
| 2 0 3 | 2.3431 | 38.39 | 2 | 129.1 | 4.2 | 33.1 | 4.0 |
| 2 1 −4 | 2.3289 | 38.63 | 2 | 34.8 | 0.3 | 22.0 | 1.8 |
| 1 3 −3 | 2.2957 | 39.21 | 2 | 48.3 | 0.6 | 29.5 | 3.1 |
| −1 2 4 | 2.2604 | 39.85 | 2 | 26.9 | 0.2 | 24.0 | 2.0 |
| −1 3 2 | 2.2479 | 40.08 | 2 | 49.8 | 0.6 | 28.7 | 2.8 |
| 1 2 −5 | 2.2187 | 40.63 | 2 | 41.3 | 0.4 | 31.4 | 3.3 |
| 1 −3 3 | 2.2044 | 40.91 | 2 | 60.8 | 0.8 | 23.0 | 1.7 |
| 1 3 2 | 2.1506 | 41.98 | 2 | 53.8 | 0.6 | 21.1 | 1.4 |
| 1 3 −4 | 2.1206 | 42.60 | 2 | 18.6 | 0.1 | 23.9 | 1.7 |
| 1 2 4 | 2.1023 | 42.99 | 2 | 184.6 | 6.7 | 71.8 | 15.4 |
| 0 0 6 | 2.0964 | 43.12 | 2 | 51.3 | 0.5 | 38.8 | 4.5 |
| 2 0 −5 | 2.0929 | 43.19 | 2 | 225.7 | 9.9 | 92.6 | 25.5 |
| 1 1 5 | 2.0797 | 43.48 | 2 | 81.9 | 1.3 | 34.4 | 3.5 |
| 2 0 4 | 2.0705 | 43.68 | 2 | 31.4 | 0.2 | 36.2 | 3.8 |
| −1 3 3 | 2.0662 | 43.78 | 2 | 17.7 | 0.1 | 23.3 | 1.6 |
| 1 −2 5 | 2.0652 | 43.80 | 2 | 184.0 | 6.4 | 69.5 | 14.0 |
| 2 3 −1 | 2.0423 | 44.32 | 2 | 43.6 | 0.3 | 23.5 | 1.6 |
| 0 4 −1 | 2.0286 | 44.63 | 2 | 270.2 | 13.1 | 118.5 | 39.4 |
| −2 3 1 | 2.0123 | 45.01 | 2 | 42.0 | 0.3 | 31.7 | 2.8 |
| 0 4 0 | 2.0098 | 45.07 | 2 | 108.3 | 2.1 | 15.6 | 0.7 |
| 0 4 −2 | 1.9958 | 45.41 | 2 | 100.0 | 1.7 | 15.4 | 0.6 |
| 3 1 0 | 1.9873 | 45.61 | 2 | 48.7 | 0.4 | 25.4 | 1.7 |
| 2 3 −3 | 1.9604 | 46.27 | 2 | 32.9 | 0.2 | 27.0 | 1.9 |
| 3 −1 1 | 1.9517 | 46.49 | 2 | 42.0 | 0.3 | 22.0 | 1.3 |
| −1 1 6 | 1.9457 | 46.64 | 2 | 73.7 | 0.9 | 31.3 | 2.5 |
| 0 4 1 | 1.9433 | 46.71 | 2 | 46.5 | 0.4 | 26.6 | 1.8 |
| 1 −1 6 | 1.9151 | 47.44 | 2 | 76.5 | 0.9 | 31.8 | 2.6 |
| 2 0 −6 | 1.8540 | 49.10 | 2 | 195.8 | 5.6 | 75.2 | 13.5 |
| 1 2 5 | 1.8505 | 49.20 | 2 | 195.4 | 5.5 | 81.4 | 15.7 |
| 3 2 −1 | 1.8491 | 49.24 | 2 | 257.3 | 9.5 | 119.5 | 33.8 |
| 3 −2 0 | 1.8482 | 49.26 | 2 | 258.8 | 9.6 | 119.8 | 34.0 |
| 0 4 2 | 1.8422 | 49.44 | 2 | 96.9 | 1.3 | 21.3 | 1.1 |
| 2 0 5 | 1.8349 | 49.64 | 2 | 14.4 | 0.0 | 29.2 | 2.0 |
| 1 −3 5 | 1.8336 | 49.68 | 2 | 40.9 | 0.2 | 23.8 | 1.3 |
| 3 2 0 | 1.8199 | 50.08 | 2 | 113.8 | 1.8 | 22.8 | 1.2 |
| 1 −2 6 | 1.8198 | 50.09 | 2 | 193.8 | 5.2 | 83.7 | 16.1 |
| 2 3 2 | 1.8141 | 50.25 | 2 | 38.4 | 0.2 | 24.7 | 1.4 |
| 3 −2 1 | 1.8139 | 50.26 | 2 | 111.3 | 1.7 | 23.5 | 1.3 |
| 0 4 −4 | 1.8105 | 50.36 | 2 | 100.4 | 1.4 | 19.1 | 0.8 |
| −3 2 2 | 1.8009 | 50.65 | 2 | 33.8 | 0.2 | 29.5 | 2.0 |
| 1 1 −7 | 1.7991 | 50.70 | 2 | 75.6 | 0.8 | 32.2 | 2.3 |
| 1 3 4 | 1.7809 | 51.26 | 2 | 52.8 | 0.4 | 27.8 | 1.7 |
| −1 2 6 | 1.7510 | 52.20 | 2 | 211.3 | 5.6 | 103.9 | 23.2 |
| 2 1 5 | 1.7470 | 52.33 | 2 | 61.5 | 0.5 | 26.7 | 1.5 |
| −3 2 3 | 1.7275 | 52.96 | 2 | 116.7 | 1.7 | 31.9 | 2.1 |
| 1 2 −7 | 1.7225 | 53.13 | 2 | 208.0 | 5.2 | 102.7 | 22.1 |
| 0 4 3 | 1.7222 | 53.14 | 2 | 187.0 | 4.2 | 84.4 | 14.9 |
| 0 3 5 | 1.7196 | 53.22 | 2 | 54.0 | 0.4 | 33.7 | 2.4 |
| 3 2 −4 | 1.7150 | 53.38 | 2 | 116.6 | 1.6 | 29.8 | 1.8 |
| 2 −4 0 | 1.6997 | 53.90 | 2 | 171.7 | 3.5 | 68.8 | 9.7 |
| 2 4 −2 | 1.6950 | 54.06 | 2 | 173.2 | 3.5 | 66.4 | 9.0 |
| 0 4 −5 | 1.6877 | 54.31 | 2 | 191.6 | 4.2 | 89.0 | 16.0 |
| −2 4 1 | 1.6749 | 54.76 | 2 | 150.5 | 2.6 | 56.5 | 6.3 |
| 2 4 0 | 1.6706 | 54.92 | 2 | 2.1 | 0.0 | 25.4 | 1.3 |
| 2 4 −3 | 1.6624 | 55.21 | 2 | 144.7 | 2.3 | 57.0 | 6.4 |
| 2 −1 6 | 1.6418 | 55.96 | 2 | 83.3 | 0.7 | 33.0 | 2.1 |
| 2 0 6 | 1.6365 | 56.16 | 2 | 171.7 | 3.1 | 88.7 | 15.0 |
| −3 2 4 | 1.6342 | 56.25 | 2 | 190.4 | 3.9 | 87.0 | 14.4 |
| 3 2 −5 | 1.6198 | 56.79 | 2 | 191.4 | 3.8 | 89.2 | 14.9 |
| 2 4 1 | 1.6171 | 56.89 | 2 | 130.3 | 1.8 | 56.1 | 5.9 |
| 3 3 −3 | 1.6159 | 56.94 | 2 | 63.2 | 0.4 | 40.2 | 3.0 |
| −3 3 2 | 1.6036 | 57.42 | 2 | 65.7 | 0.4 | 40.6 | 3.0 |
| 2 −4 3 | 1.5994 | 57.58 | 2 | 129.4 | 1.7 | 53.9 | 5.3 |
| 0 3 −7 | 1.5978 | 57.65 | 2 | 57.0 | 0.3 | 33.7 | 2.1 |
| 1 3 −7 | 1.5889 | 58.00 | 2 | 82.2 | 0.7 | 44.5 | 3.6 |
| 3 −3 2 | 1.5863 | 58.10 | 2 | 65.1 | 0.4 | 38.0 | 2.6 |
| 0 5 −3 | 1.5756 | 58.54 | 2 | 74.4 | 0.5 | 46.6 | 3.9 |
| −2 3 5 | 1.5735 | 58.62 | 2 | 47.9 | 0.2 | 30.9 | 1.7 |
| 0 0 8 | 1.5723 | 58.67 | 2 | 121.9 | 1.4 | 62.3 | 6.9 |
| 1 −5 1 | 1.5707 | 58.73 | 2 | 69.2 | 0.5 | 43.5 | 3.4 |
| 3 2 3 | 1.5693 | 58.80 | 2 | 171.4 | 2.8 | 86.3 | 13.3 |
| 3 3 1 | 1.5687 | 58.82 | 2 | 57.6 | 0.3 | 36.1 | 2.3 |
| 2 1 6 | 1.5679 | 58.85 | 2 | 86.7 | 0.7 | 35.0 | 2.2 |
| 0 5 1 | 1.5679 | 58.85 | 2 | 70.2 | 0.5 | 44.3 | 3.5 |
| 1 5 −2 | 1.5656 | 58.94 | 2 | 63.7 | 0.4 | 37.9 | 2.5 |
| 3 −2 4 | 1.5555 | 59.37 | 2 | 174.8 | 2.9 | 88.9 | 13.9 |
| 1 5 0 | 1.5489 | 59.64 | 2 | 51.6 | 0.2 | 33.9 | 2.0 |
| 4 0 0 | 1.5457 | 59.78 | 2 | 116.3 | 1.3 | 36.2 | 2.3 |
| −1 3 6 | 1.5447 | 59.83 | 2 | 84.3 | 0.7 | 44.5 | 3.4 |
| 2 4 2 | 1.5446 | 59.83 | 2 | 99.4 | 0.9 | 28.7 | 1.4 |
| 2 −4 4 | 1.5230 | 60.77 | 2 | 99.4 | 0.9 | 32.1 | 1.7 |
| 4 0 −3 | 1.5176 | 61.01 | 2 | 154.2 | 2.1 | 73.5 | 9.1 |
| 4 1 0 | 1.5126 | 61.23 | 2 | 54.2 | 0.3 | 28.9 | 1.4 |
| 4 0 1 | 1.5099 | 61.35 | 2 | 145.1 | 1.8 | 69.1 | 8.0 |
| 2 3 −7 | 1.4861 | 62.44 | 2 | 45.8 | 0.2 | 30.2 | 1.5 |
| 2 −3 6 | 1.4760 | 62.92 | 2 | 61.2 | 0.3 | 29.1 | 1.4 |
| 0 4 5 | 1.4742 | 63.00 | 2 | 39.5 | 0.1 | 31.7 | 1.6 |
| 1 2 7 | 1.4720 | 63.11 | 2 | 9.4 | 0.0 | 31.1 | 1.6 |
| −2 4 4 | 1.4690 | 63.25 | 2 | 165.4 | 2.2 | 76.1 | 9.3 |
| 1 −2 8 | 1.4511 | 64.12 | 2 | 1.2 | 0.0 | 27.7 | 1.2 |
| 4 −1 2 | 1.4459 | 64.38 | 2 | 62.1 | 0.3 | 31.9 | 1.6 |
| 2 4 −6 | 1.4446 | 64.45 | 2 | 167.0 | 2.2 | 75.3 | 8.8 |
| −3 2 6 | 1.4269 | 65.35 | 2 | 23.1 | 0.0 | 30.4 | 1.4 |
| 4 1 2 | 1.4209 | 65.66 | 2 | 51.5 | 0.2 | 28.3 | 1.2 |
| −1 5 3 | 1.4190 | 65.76 | 2 | 37.1 | 0.1 | 29.0 | 1.3 |
| 0 3 7 | 1.4055 | 66.47 | 2 | 58.2 | 0.2 | 29.9 | 1.3 |
| 1 −5 5 | 1.3918 | 67.21 | 2 | 52.5 | 0.2 | 32.8 | 1.6 |
| 2 −5 3 | 1.3861 | 67.52 | 2 | 48.0 | 0.2 | 29.6 | 1.3 |
| −2 4 5 | 1.3811 | 67.80 | 2 | 149.6 | 1.6 | 59.5 | 5.1 |
| 1 5 −6 | 1.3584 | 69.09 | 2 | 45.8 | 0.1 | 30.7 | 1.3 |
| 2 4 −7 | 1.3563 | 69.21 | 2 | 142.4 | 1.4 | 59.5 | 5.0 |
| 0 6 −1 | 1.3521 | 69.46 | 2 | 39.2 | 0.1 | 29.2 | 1.2 |
| 4 3 −2 | 1.3503 | 69.56 | 2 | 45.7 | 0.1 | 32.5 | 1.5 |
| 4 −3 0 | 1.3500 | 69.58 | 2 | 52.0 | 0.2 | 33.6 | 1.6 |

### Limits

As a test, six supercells were drawn from the harmonic phonons' own distribution of displacements, with zero-point motion. This is the rms force that the harmonic constants miss in them, as a share of the whole, at the first of 100, 300 and 600 K where it passes 40%. The test's supercell is smaller than the phonons', and has harmonic constants of its own. A large share need not shift an element's mean frequency much.

| T (K) | All atoms of S5 | Si | Cl | Se |
| --- | --- | --- | --- | --- |
| 300 | 31% | 23% | 46% | 20% |
| 600 | 47% | 32% | 67% | 29% |

Texture, absorption, anomalous scattering and diffuse scattering are left out. With the force constants interpolated between the supercell's own wave vectors, S5 has imaginary modes down to 0.07i THz, which are left out of any sum that meets them. At q = (−1/31, 2/31, −3/31) in the conventional cell's reciprocal axes, interpolation gives 0.07i THz, and a supercell that holds that wave vector gives 0.12 THz. So that mode is an artefact of the interpolation. In S5 47% of the rms force at 600 K isn't harmonic, so its values at that temperature and above are rough. For Cl in S5 46% of the rms force isn't harmonic at 300 K, so that element's motion is rough from there. No separate long-range electric term is added to the phonons, so the splitting of longitudinal from transverse optical modes is missing at Γ and rough near it.

## Local structure and the atoms' vibrations of polymorph S5

The phonons here are calculated in the learned interatomic potential that was used for the structure search.

Total scattering and X-ray absorption fine structure see distances between atoms, blurred by vibration. Neighbours tend to move together, so the blur is less than their separate motions would give. For two atoms joined by the unit vector d, the mean square relative displacement is σ² = d·U₁·d + d·U₂·d − 2⟨(d·u₁)(d·u₂)⟩, where U is an atom's own mean square displacement and the last term is summed over all the phonons with their phases.

### Polymorph S5

The phonons are the learned potential's, from a supercell of 1496 atoms and a mesh of 12×10×6 wave vectors. Distances are those of its static structure, with no thermal expansion.

#### Near contacts

Each row is a set of contacts that symmetry makes equal, in the first shell of its two elements. Two elements are listed if their shortest distance is within 1.25 times the larger of their nearest-neighbour distances. A shell ends at the widest gap in their distances that begins within 1.35 times the shortest. σ² is in Å². The last column is the share of the two atoms' separate motion at 300 K that their moving together removes.

| Pair | Length (Å) | In the primitive cell | σ² at 20 K | σ² at 100 K | σ² at 200 K | σ² at 300 K | σ² at 450 K | σ² at 600 K | Correlation |
| --- | --- | --- | --- | --- | --- | --- | --- | --- | --- |
| Si–Cl | 2.014 | 2 | 0.0018 | 0.0018 | 0.0019 | 0.0021 | 0.0026 | 0.0031 | 96% |
| Si–Cl | 2.014 | 2 | 0.0018 | 0.0018 | 0.0019 | 0.0021 | 0.0025 | 0.0031 | 97% |
| Si–Cl | 2.015 | 2 | 0.0018 | 0.0018 | 0.0019 | 0.0021 | 0.0026 | 0.0031 | 97% |
| Si–Cl | 2.015 | 2 | 0.0018 | 0.0018 | 0.0019 | 0.0021 | 0.0026 | 0.0031 | 97% |
| Si–Se | 2.269 | 2 | 0.0020 | 0.0020 | 0.0023 | 0.0029 | 0.0038 | 0.0048 | 93% |
| Si–Se | 2.269 | 2 | 0.0020 | 0.0020 | 0.0023 | 0.0029 | 0.0038 | 0.0048 | 92% |
| Si–Se | 2.272 | 2 | 0.0020 | 0.0020 | 0.0023 | 0.0028 | 0.0037 | 0.0047 | 94% |
| Si–Se | 2.276 | 2 | 0.0020 | 0.0020 | 0.0023 | 0.0029 | 0.0038 | 0.0048 | 94% |
| Si–Se | 2.276 | 2 | 0.0020 | 0.0020 | 0.0023 | 0.0028 | 0.0037 | 0.0047 | 92% |
| Si–Se | 2.277 | 2 | 0.0020 | 0.0020 | 0.0023 | 0.0028 | 0.0038 | 0.0048 | 91% |
| Si–Se | 2.277 | 2 | 0.0020 | 0.0021 | 0.0024 | 0.0029 | 0.0038 | 0.0048 | 89% |
| Si–Se | 2.277 | 2 | 0.0020 | 0.0021 | 0.0024 | 0.0029 | 0.0038 | 0.0048 | 89% |

Where a shell is narrow, a measurement sees its thermal σ² and the static variance of its lengths added together. By kind, and split at any gap of over 0.2 Å, these are:

| Pair | Contacts in the primitive cell | Mean length (Å) | Static variance (Å²) | Thermal σ² at 20 K (Å²) | At 300 K | Range of lengths (Å) | Range of σ² at 300 K |
| --- | --- | --- | --- | --- | --- | --- | --- |
| Si–Cl | 8 | 2.014 | 0.0000 | 0.0018 | 0.0021 | 2.014 to 2.015 | 0.0021 to 0.0021 |
| Si–Se | 16 | 2.274 | 0.0000 | 0.0020 | 0.0028 | 2.269 to 2.277 | 0.0028 to 0.0029 |

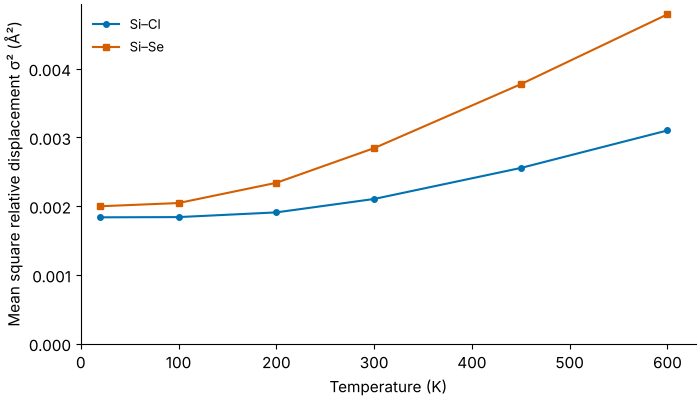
The mean σ² of each kind of near contact in S5. A stiff bond has a small value that rises slowly.

#### Pair distribution

Every pair within 13.5 Å adds a Gaussian of variance σ² at its distance. With ρᵢⱼ(r) the pairs of two elements per Å and per atom, each counted from both of its atoms, ρ the atoms per Å³ and w an element's weight, G(r) = Σ wᵢ·wⱼ·ρᵢⱼ(r)/(⟨w⟩²·r) − 4πr·ρ. Here ρ = 1/27.250. For X-rays w is taken as the atomic number, and for neutrons it is the natural element's scattering length in pymatgen's table. At 300 K, in 1/Å²:

| r (Å) | X-rays | neutrons |
| --- | --- | --- |
| 1.20 | −0.55 | −0.55 |
| 1.30 | −0.60 | −0.60 |
| 1.40 | −0.65 | −0.65 |
| 1.50 | −0.69 | −0.69 |
| 1.60 | −0.74 | −0.74 |
| 1.70 | −0.78 | −0.78 |
| 1.80 | −0.83 | −0.83 |
| 1.90 | −0.81 | −0.77 |
| 2.00 | 0.51 | 1.19 |
| 2.10 | −0.69 | −0.58 |
| 2.20 | 0.78 | 0.09 |
| 2.30 | 2.94 | 1.40 |
| 2.40 | −0.84 | −0.94 |
| 2.50 | −1.15 | −1.15 |
| 2.60 | −1.20 | −1.20 |
| 2.70 | −1.24 | −1.24 |
| 2.80 | −1.25 | −1.25 |
| 2.90 | −1.20 | −1.22 |
| 3.00 | −1.29 | −1.26 |
| 3.10 | −1.28 | −1.05 |
| 3.20 | −0.83 | 0.25 |
| 3.30 | −0.36 | 1.37 |
| 3.40 | 0.00 | 0.65 |
| 3.50 | 1.50 | 0.90 |
| 3.60 | 2.39 | 1.52 |
| 3.70 | 2.88 | 1.96 |
| 3.80 | 3.47 | 2.35 |
| 3.90 | 3.06 | 2.12 |
| 4.00 | 1.56 | 1.24 |
| 4.10 | 0.59 | 0.57 |
| 4.20 | 0.13 | 0.15 |
| 4.30 | −0.18 | −0.16 |
| 4.40 | −0.32 | −0.32 |
| 4.50 | −0.33 | −0.38 |
| 4.60 | −0.36 | −0.43 |
| 4.70 | −0.49 | −0.55 |
| 4.80 | −0.83 | −0.82 |
| 4.90 | −1.13 | −1.05 |
| 5.00 | −1.19 | −1.11 |
| 5.10 | −1.14 | −1.08 |
| 5.20 | −1.05 | −1.02 |
| 5.30 | −0.90 | −0.93 |
| 5.40 | −0.64 | −0.78 |
| 5.50 | −0.26 | −0.55 |
| 5.60 | −0.16 | −0.46 |
| 5.70 | −0.45 | −0.56 |
| 5.80 | −0.71 | −0.59 |
| 5.90 | −0.70 | −0.43 |
| 6.00 | −0.39 | −0.10 |
| 6.10 | 0.09 | 0.30 |
| 6.20 | 0.40 | 0.59 |
| 6.30 | 0.50 | 0.75 |
| 6.40 | 0.83 | 0.98 |
| 6.50 | 1.50 | 1.37 |
| 6.60 | 1.98 | 1.65 |
| 6.70 | 1.90 | 1.64 |
| 6.80 | 1.41 | 1.39 |
| 6.90 | 0.78 | 0.99 |
| 7.00 | 0.30 | 0.60 |
| 7.10 | 0.12 | 0.30 |
| 7.20 | 0.06 | 0.05 |
| 7.30 | −0.07 | −0.18 |
| 7.40 | −0.30 | −0.41 |
| 7.50 | −0.55 | −0.60 |
| 7.60 | −0.65 | −0.66 |
| 7.70 | −0.46 | −0.52 |
| 7.80 | −0.15 | −0.30 |
| 7.90 | −0.09 | −0.23 |
| 8.00 | −0.32 | −0.34 |

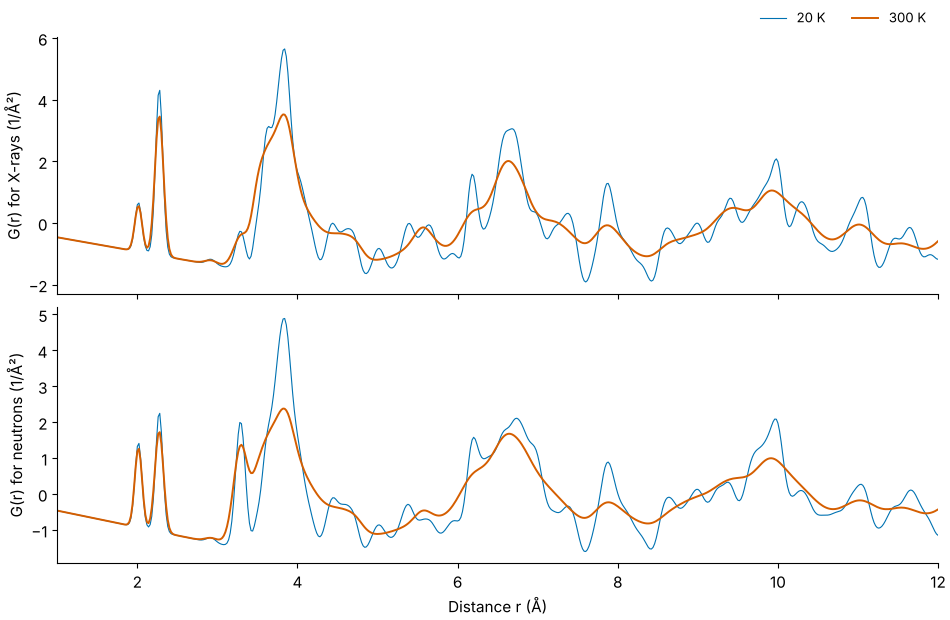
The reduced pair distribution function of S5 at 20 and 300 K, weighted for X-rays and for neutrons. The peaks' widths come from harmonic vibration alone, with no instrument's blur.

#### Kinetic energies and isotopes

An atom's kinetic energy K is half of its share of every mode's energy, and its mean force constant is its mass times its mean square angular frequency. K exceeds the classical 3kT/2 by an amount that, when hot, goes as the force constant over the mass, so among one element's sites the stiffest draws the heavy isotopes most. Modes too soft to count elsewhere are given their classical energy here. For a nominal isotope one unit heavier than the element's mean mass m, whether or not it has one, ln β = (K/kT − 3/2)/(m + 1), to first order in the mass. For the first site below at 300 K that is (50.137/25.852 − 1.5)/(28.09 + 1) = 15.11×10⁻³. Between two phases at equilibrium the difference of their 1000 ln β is the vibrational part of the fractionation, per thousand. In the heaviest elements the nucleus's size matters more.

| Element | Atoms | Nearest neighbour (Å) | K at 20 K (meV) | K at 300 K | K at 600 K | Force constant (N/m) | 1000 ln β at 300 K | At 600 K |
| --- | --- | --- | --- | --- | --- | --- | --- | --- |
| Si | 2 | 2.269 | 35.488 | 50.137 | 83.545 | 272 | 15.11 | 3.98 |
| Si | 2 | 2.269 | 35.590 | 50.192 | 83.576 | 273 | 15.18 | 4.00 |
| Si | 2 | 2.014 | 42.190 | 55.872 | 86.918 | 431 | 22.73 | 6.23 |
| Cl | 2 | 2.014 | 16.807 | 43.011 | 79.808 | 130 | 4.49 | 1.19 |
| Cl | 2 | 2.014 | 17.088 | 43.075 | 79.841 | 131 | 4.56 | 1.21 |
| Cl | 2 | 2.015 | 17.033 | 43.037 | 79.820 | 130 | 4.52 | 1.20 |
| Cl | 2 | 2.015 | 16.864 | 43.037 | 79.822 | 130 | 4.52 | 1.20 |
| Se | 2 | 2.276 | 13.785 | 41.208 | 78.810 | 159 | 1.18 | 0.30 |
| Se | 2 | 2.272 | 13.913 | 41.254 | 78.834 | 162 | 1.20 | 0.31 |
| Se | 2 | 2.269 | 13.950 | 41.168 | 78.787 | 156 | 1.16 | 0.30 |
| Se | 2 | 2.269 | 13.919 | 41.160 | 78.783 | 155 | 1.15 | 0.30 |

### Limits

As a test, six supercells were drawn from the harmonic phonons' own distribution of displacements, with zero-point motion. This is the rms force that the harmonic constants miss in them, as a share of the whole, at the first of 100, 300 and 600 K where it passes 40%. The test's supercell is smaller than the phonons', and has harmonic constants of its own. A large share need not shift an element's mean frequency much.

| T (K) | All atoms of S5 | Si | Cl | Se |
| --- | --- | --- | --- | --- |
| 300 | 31% | 23% | 46% | 20% |
| 600 | 47% | 32% | 67% | 29% |

The motion is harmonic, so the peaks are symmetric. These values have no error bar of their own. With the force constants interpolated between the supercell's own wave vectors, S5 has imaginary modes down to 0.07i THz, which are left out of any sum that meets them. At q = (−1/31, 2/31, −3/31) in the conventional cell's reciprocal axes, interpolation gives 0.07i THz, and a supercell that holds that wave vector gives 0.12 THz. So that mode is an artefact of the interpolation. In S5 47% of the rms force at 600 K isn't harmonic, so its values at that temperature and above are rough. For Cl in S5 46% of the rms force isn't harmonic at 300 K, so that element's motion is rough from there. No separate long-range electric term is added to the phonons, so the splitting of longitudinal from transverse optical modes is missing at Γ and rough near it.

## Optical properties of Se4Si3Cl4 in polymorph S5

It is one ordered structure, in space group P-1.

#### Set-up

The cell has 22 atoms, and these vectors in Å, which fix the axes x, y and z and all fractional coordinates: a₁ = (6.2011, 0.0033, -0.0293); a₂ = (-0.0049, 7.9844, -0.0170); a₃ = (-1.5729, -1.7836, 12.3541). The ground state is that of r²SCAN+rVV10 in VASP, at 600 eV on a 4×3×2 mesh, with 128 valence electrons.

```
       N       E                     dE             d eps       ncg     rms          rms(c)
DAV:   1    -0.232212353279E+03   -0.23221E+03   -0.35222E+00  2568   0.809E+00    0.466E+00
DAV:   2    -0.232151499663E+03    0.60854E-01   -0.21358E-01  2728   0.157E+00    0.311E+00
DAV:   3    -0.232152805319E+03   -0.13057E-02   -0.12764E-01  2752   0.972E-01    0.389E-01
DAV:   4    -0.232148534288E+03    0.42710E-02   -0.22863E-02  2744   0.450E-01    0.172E-01
DAV:   5    -0.232148413676E+03    0.12061E-03   -0.23640E-03  2984   0.130E-01    0.100E-01
DAV:   6    -0.232148268211E+03    0.14547E-03   -0.15521E-04  3096   0.514E-02    0.477E-02
DAV:   7    -0.232148170980E+03    0.97231E-04   -0.10650E-04  3120   0.465E-02    0.113E-02
DAV:   8    -0.232148150457E+03    0.20522E-04   -0.10584E-04  2912   0.336E-02    0.891E-03
DAV:   9    -0.232148144388E+03    0.60692E-05   -0.20057E-05  2488   0.186E-02
   1 F= -.23214814E+03 E0= -.23214814E+03  d E =-.706870E-12
```

Its density was then held while many empty bands were found on other meshes. ε₂ is the sum of the squared dipoles of all the vertical transitions at each energy, integrated by tetrahedra, and ε₁ follows from it by the Kramers–Kronig relation. This treats electrons and holes as independent, so it has no excitons, no local fields and no transitions that need a phonon. These are the optical run's main settings.

```
ENCUT = 600
NBANDS = 243
ISMEAR = -5
SIGMA = 0.03
METAGGA = R2SCAN
LUSE_VDW = True
BPARAM = 11.95
CPARAM = 0.0093
ICHARG = 11
LOPTICS = True
OMEGAMAX = 120
NEDOS = 12001
CSHIFT = 1e-06
```

#### Convergence

On the 4×3×2 mesh VASP's real part begins with the static tensor:

```
  frequency dependent      REAL DIELECTRIC FUNCTION (independent particle, no local field effects) density-density
     E(ev)        X           Y           Z          XY          YZ          ZX
    0.000000    4.595484    4.559786    4.146853   -0.007252   -0.005220   -0.157199
```

On the 5×4×3 mesh VASP's real part begins with the static tensor:

```
  frequency dependent      REAL DIELECTRIC FUNCTION (independent particle, no local field effects) density-density
     E(ev)        X           Y           Z          XY          YZ          ZX
    0.000000    4.597182    4.554178    4.145588   -0.007647   -0.005337   -0.156357
```

| Mesh | Distinct points | Bands | Complete to (eV) | Least direct gap (eV) | ε₁(0) along x | Along y | Along z | Mean |
| --- | --- | --- | --- | --- | --- | --- | --- | --- |
| 4×3×2 | 14 | 256 | 24.52 | 3.037 | 4.596 | 4.560 | 4.147 | 4.434 |
| 5×4×3 | 31 | 256 | 24.44 | 3.042 | 4.597 | 4.554 | 4.146 | 4.432 |

A run is complete up to its top band's lowest level, measured from the valence top. VASP rounds the number of bands up to suit its processors, so two meshes can have unlike numbers. The finer mesh is the one used from here on. As a check, the static limit was also summed directly from the dipoles at the mesh's points, as ε = 1 + (8π e²/V) Σ w r²/ΔE, where r² is the squared dipole as a mean over x, y and z, with e² = 14.400 eV Å, V = 611.13 Å³ and w each point's weight with its spins. That gives 4.437, against 4.432 from VASP. Up to 22 eV, where both runs are complete, this sum is 4.419 on the coarser mesh and 4.415 on the finer. The table shows how this sum and the oscillator strengths build up with the transitions' energy.

| Up to (eV) | ε₁(0) so far | Electrons' worth of strength |
| --- | --- | --- |
| 4 | 1.210 | 1.26 |
| 5 | 1.560 | 4.41 |
| 6 | 2.093 | 11.61 |
| 7 | 2.586 | 20.86 |
| 8 | 3.058 | 32.64 |
| 9 | 3.410 | 43.75 |
| 10 | 3.649 | 53.28 |
| 11 | 3.857 | 63.37 |
| 12 | 4.036 | 73.81 |
| 14 | 4.215 | 87.04 |
| 16 | 4.311 | 96.52 |
| 18 | 4.362 | 102.92 |
| 20 | 4.395 | 108.16 |
| 22 | 4.415 | 112.03 |
| 24 | 4.426 | 114.71 |
| 26 | 4.433 | 116.53 |
| 28 | 4.436 | 117.49 |
| 30 | 4.437 | 117.78 |
| all | 4.437 | 118.15 |

A complete set of bands would give about the cell's 128 electrons, so 10 are missing, all in transitions above 24.44 eV. One electron's strength at the energy ΔE adds (4π e² ħ²/mV)/ΔE² = 2.26 eV²/ΔE² to the static permittivity. So the permittivity here is too low, by at most 10 × 2.26/24.44² = 0.04, and by less as far as those transitions lie higher.

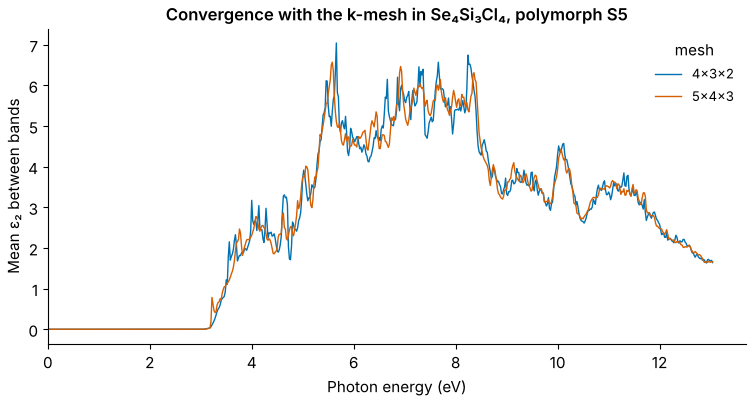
The mean ε₂ of transitions between bands on each k-mesh, as calculated, with no shift and no further smoothing.

#### The gap

The band edges were sought on the finer mesh and in a further run at the held density, at Γ and at the band edges' own points. These are VASP's levels in eV round the gap, where the edges and the least direct gap lie.

```
 k-point    25 :      -0.4000    0.5000    0.3333
  band No.  band energies     occupation
     63       1.2750      2.00000
     64       1.2902      2.00000
     65       4.7468      0.00000
     66       4.8444      0.00000
 k-point    15 :      -0.4000    0.0000    0.3333
  band No.  band energies     occupation
     63       1.0490      2.00000
     64       1.0690      2.00000
     65       4.2728      0.00000
     66       4.4481      0.00000
 k-point     1 :       0.0000    0.0000    0.3333
  band No.  band energies     occupation
     63       1.2070      2.00000
     64       1.2697      2.00000
     65       4.3113      0.00000
     66       4.6585      0.00000
```

So r²SCAN+rVV10 has the valence top at (-0.4, 0.5, 0.333) and the conduction bottom at (-0.4, 0, 0.333), and its gap is 4.2728 − 1.2902 = 2.983 eV. The least direct gap is 3.042 eV, at (0, 0, 0.333).

A semilocal functional tends to make gaps too narrow, so the levels were calculated again in the hybrid HSE06. A gap needs fewer k-points than a spectrum does. It was run at 500 eV on a 2×2×1 mesh, with the band edges' own points added at no weight where the mesh lacks them. r²SCAN was run first with the same settings and no rVV10, to give the starting orbitals and a gap to compare with.

```
 k-point     5 :      -0.2500    0.3333    0.5000
  band No.  band energies     occupation
     63       1.2171      2.00000
     64       1.2904      2.00000
     65       4.6281      0.00000
     66       4.7963      0.00000
 k-point     6 :       0.5000    0.0000   -0.5000
  band No.  band energies     occupation
     63       1.1061      2.00000
     64       1.1111      2.00000
     65       4.3181      0.00000
     66       4.3210      0.00000
 k-point     1 :       0.0000    0.0000    0.0000
  band No.  band energies     occupation
     63       1.2211      2.00000
     64       1.2849      2.00000
     65       4.3633      0.00000
     66       4.7099      0.00000
```

Its gap is 4.3181 − 1.2904 = 3.028 eV, and its least direct gap among these few points 3.078 eV. The hybrid then took these settings and cycles.

```
ENCUT = 500
NBANDS = 88
GGA = PE
LHFCALC = True
HFSCREEN = 0.20787
PRECFOCK = Fast
```

```
       N       E                     dE             d eps       ncg     rms          rms(c)
DAV:   1    -0.113390566064E+03   -0.11339E+03   -0.19295E+00  1056   0.619E+00    0.237E+00
DAV:   2    -0.113407474510E+03   -0.16908E-01   -0.13318E-01  1240   0.127E+00    0.238E+00
DAV:   3    -0.113402023740E+03    0.54508E-02   -0.65764E-03  1312   0.258E-01    0.192E+00
DAV:   4    -0.113400202078E+03    0.18217E-02   -0.43279E-03  1208   0.156E-01    0.146E+00
DAV:   5    -0.113399867998E+03    0.33408E-03   -0.14733E-03  1176   0.932E-02    0.111E+00
DAV:   6    -0.113399750448E+03    0.11755E-03   -0.27701E-04   712   0.479E-02    0.844E-01
DAV:   7    -0.113399701969E+03    0.48479E-04   -0.14835E-04   648   0.354E-02
   1 F= -.11339970E+03 E0= -.11339970E+03  d E =-.206243E-21
```

These are its levels at every point that was run.

```
 k-point     1 :       0.0000    0.0000    0.0000
  band No.  band energies     occupation
     63       0.9107      2.00000
     64       0.9166      2.00000
     65       4.6180      0.00000
     66       4.9179      0.00000
 k-point     2 :       0.5000    0.0000    0.0000
  band No.  band energies     occupation
     63       0.7432      2.00000
     64       0.7476      2.00000
     65       4.5313      0.00000
     66       4.5342      0.00000
 k-point     3 :       0.0000    0.5000    0.0000
  band No.  band energies     occupation
     63       0.5561      2.00000
     64       0.5837      2.00000
     65       5.0649      0.00000
     66       5.1086      0.00000
 k-point     4 :       0.5000    0.5000    0.0000
  band No.  band energies     occupation
     63       0.8512      2.00000
     64       0.8801      2.00000
     65       5.0532      0.00000
     66       5.1553      0.00000
 k-point     5 :      -0.2500    0.3333    0.5000
  band No.  band energies     occupation
     63       0.8647      2.00000
     64       0.9312      2.00000
     65       4.8821      0.00000
     66       5.0211      0.00000
 k-point     6 :       0.5000    0.0000   -0.5000
  band No.  band energies     occupation
     63       0.7406      2.00000
     64       0.7447      2.00000
     65       4.5290      0.00000
     66       4.5314      0.00000
```

The valence top lies at (-0.25, 0.333, 0.5) and the conduction bottom at (0.5, 0, -0.5), so the gap is 4.5290 − 0.9312 = 3.598 eV. Among these points the least direct gap is 3.701 eV, at Γ. At the same settings the hybrid thus changes the gap by +0.570 eV. Those settings, with no rVV10, a lower cutoff and fewer points, take the gap from r²SCAN+rVV10's 2.983 to 3.028 eV, which no error bar here covers. Against the gap of the spectrum's own bands, HSE06's lies 3.5978 − 2.9826 = 0.6152 eV higher. Moving all their empty levels up by that puts their least direct gap at 3.042 + 0.615 = 3.66 eV.

For an error bar both were run again on a 2×1×1 mesh. First r²SCAN, then HSE06:

```
 k-point     3 :      -0.2500    0.3333    0.5000
  band No.  band energies     occupation
     63       1.2523      2.00000
     64       1.3211      2.00000
     65       4.6540      0.00000
     66       4.8284      0.00000
 k-point     4 :       0.5000    0.0000   -0.5000
  band No.  band energies     occupation
     63       1.1394      2.00000
     64       1.1445      2.00000
     65       4.3470      0.00000
     66       4.3505      0.00000
```

```
 k-point     3 :      -0.2500    0.3333    0.5000
  band No.  band energies     occupation
     63       0.9071      2.00000
     64       0.9662      2.00000
     65       4.9074      0.00000
     66       5.0531      0.00000
 k-point     4 :       0.5000    0.0000   -0.5000
  band No.  band energies     occupation
     63       0.7342      2.00000
     64       0.7391      2.00000
     65       4.5848      0.00000
     66       4.5875      0.00000
```

Here the gaps are 4.3470 − 1.3211 = 3.026 eV and 4.5848 − 0.9662 = 3.619 eV, so the hybrid's change is +0.593 eV. HSE06's gaps on the two meshes differ by |3.5978 − 3.6186| = 0.0208 eV.

Heavy atoms' orbitals make up part of the band edges, so r²SCAN was also run with spinors and spin–orbit coupling, self-consistently on a 2×2×1 mesh with the band edges' own points added. Without the coupling it gave edges that are already printed above. These are the edges with it, where each level holds one electron.

```
 k-point     1 :       0.0000    0.0000    0.0000
  band No.  band energies     occupation
    125       1.2805      1.00000
    126       1.2805      1.00000
    127       1.3005      1.00000
    128       1.3005      1.00000
    129       4.3633      0.00000
    130       4.3633      0.00000
    131       4.7001      0.00000
    132       4.7001      0.00000
 k-point     6 :       0.5000    0.0000   -0.5000
  band No.  band energies     occupation
    125       1.1247      1.00000
    126       1.1247      1.00000
    127       1.1282      1.00000
    128       1.1282      1.00000
    129       4.3187      0.00000
    130       4.3187      0.00000
    131       4.3211      0.00000
    132       4.3211      0.00000
```

The gap goes from 4.3181 − 1.2904 = 3.028 eV to 4.3187 − 1.3005 = 3.018 eV, a change of -0.009 eV. Added to HSE06's gap, that gives 3.59 eV. The spectrum below leaves the coupling out.

#### Which transitions are allowed

A transition's oscillator strength along an axis is f = ΔE |r|² / (ħ²/2m), with r the dipole between its two states, read from VASP's file WAVEDER. It is added up over degenerate levels, for one spin. ħ²/2m is 3.810 eV Å². Here and below, physical constants are CODATA's. V1 is the highest filled band and C1 the lowest empty one. Here a transition counts as allowed if f reaches 0.05 along some axis, as forbidden if it stays under 0.001, and as weak in between. These are the lowest at the points of the further run, among those from at most the 11 highest filled bands to at most the 7 lowest empty ones, with r²SCAN+rVV10's own energies.

At (0, 0, 0.333):

| ΔE (eV) | From | To | r² along x, y, z (Å²) | f along x | f along y | f along z | Kind |
| --- | --- | --- | --- | --- | --- | --- | --- |
| 3.042 | V1 (Se p 95%) | C1 (Se p 46% and Si s 33%) | 0.0005, 0.0290, 0.0000 | 0.0004 | 0.0232 | 0.0000 | weak |
| 3.104 | V2 (Se p 98%) | C1 (Se p 46% and Si s 33%) | 0.0022, 0.0001, 0.0000 | 0.0018 | 0.0001 | 0.0000 | weak |
| 3.286 | V3 (Se p 98%) | C1 (Se p 46% and Si s 33%) | 0.0005, 0.0018, 0.0013 | 0.0004 | 0.0015 | 0.0011 | weak |
| 3.326 | V4 (Se p 97%) | C1 (Se p 46% and Si s 33%) | 0.3941, 0.0002, 0.0014 | 0.3441 | 0.0001 | 0.0012 | allowed |
| 3.389 | V1 (Se p 95%) | C2 (Se p 38%, Si p 34% and Se d 16%) | 0.0265, 0.0020, 0.0000 | 0.0236 | 0.0018 | 0.0000 | weak |
| 3.452 | V2 (Se p 98%) | C2 (Se p 38%, Si p 34% and Se d 16%) | 0.0002, 0.0001, 0.0000 | 0.0001 | 0.0001 | 0.0000 | forbidden |
| 3.525 | V1 (Se p 95%) | C3 (Se p 45% and Si s 34%) | 1.5428, 0.0003, 0.0002 | 1.4276 | 0.0003 | 0.0002 | allowed |
| 3.588 | V2 (Se p 98%) | C3 (Se p 45% and Si s 34%) | 0.0030, 0.0000, 0.0000 | 0.0028 | 0.0000 | 0.0000 | weak |
| 3.633 | V3 (Se p 98%) | C2 (Se p 38%, Si p 34% and Se d 16%) | 0.0001, 0.0000, 0.0010 | 0.0001 | 0.0000 | 0.0010 | forbidden |
| 3.673 | V4 (Se p 97%) | C2 (Se p 38%, Si p 34% and Se d 16%) | 0.0108, 0.0254, 0.0077 | 0.0104 | 0.0245 | 0.0075 | weak |
| 3.770 | V3 (Se p 98%) | C3 (Se p 45% and Si s 34%) | 0.0007, 0.0007, 0.0003 | 0.0007 | 0.0007 | 0.0003 | forbidden |
| 3.777 | V5 (Se p 93%) | C1 (Se p 46% and Si s 33%) | 0.0001, 0.0008, 0.0021 | 0.0001 | 0.0008 | 0.0021 | weak |

At (-0.25, 0.333, 0.5):

| ΔE (eV) | From | To | r² along x, y, z (Å²) | f along x | f along y | f along z | Kind |
| --- | --- | --- | --- | --- | --- | --- | --- |
| 3.319 | V1 (Se p 97%) | C1 (Se p 45% and Si s 33%) | 0.0029, 0.0669, 0.0075 | 0.0025 | 0.0583 | 0.0066 | allowed |
| 3.393 | V2 (Se p 97%) | C1 (Se p 45% and Si s 33%) | 0.0009, 0.0182, 0.0023 | 0.0008 | 0.0162 | 0.0020 | weak |
| 3.489 | V1 (Se p 97%) | C2 (Se p 38%, Si s 24%, Si p 19% and Se d 11%) | 0.0019, 0.0820, 0.0166 | 0.0017 | 0.0751 | 0.0152 | allowed |
| 3.563 | V2 (Se p 97%) | C2 (Se p 38%, Si s 24%, Si p 19% and Se d 11%) | 0.1240, 0.1706, 0.0033 | 0.1159 | 0.1595 | 0.0031 | allowed |
| 3.684 | V1 (Se p 97%) | C3 (Se p 50% and Si s 33%) | 0.0621, 0.2738, 0.0000 | 0.0600 | 0.2647 | 0.0000 | allowed |
| 3.757 | V2 (Se p 97%) | C3 (Se p 50% and Si s 33%) | 0.0003, 0.0254, 0.0002 | 0.0003 | 0.0250 | 0.0002 | weak |
| 3.841 | V3 (Se p 96%) | C1 (Se p 45% and Si s 33%) | 0.0076, 0.0000, 0.0083 | 0.0077 | 0.0000 | 0.0083 | weak |
| 3.889 | V4 (Se p 95%) | C1 (Se p 45% and Si s 33%) | 0.1794, 0.0089, 0.0034 | 0.1831 | 0.0091 | 0.0034 | allowed |
| 3.978 | V1 (Se p 97%) | C4 (Se p 43%, Si s 22% and Si p 17%) | 0.0001, 0.1533, 0.0113 | 0.0001 | 0.1601 | 0.0118 | allowed |
| 4.011 | V3 (Se p 96%) | C2 (Se p 38%, Si s 24%, Si p 19% and Se d 11%) | 0.0876, 0.0000, 0.0063 | 0.0922 | 0.0000 | 0.0066 | allowed |
| 4.013 | V5 (Se p 94%) | C1 (Se p 45% and Si s 33%) | 0.2035, 0.0423, 0.0078 | 0.2144 | 0.0445 | 0.0082 | allowed |
| 4.051 | V2 (Se p 97%) | C4 (Se p 43%, Si s 22% and Si p 17%) | 0.0717, 0.0078, 0.0151 | 0.0762 | 0.0083 | 0.0161 | allowed |

At (0.5, 0, -0.5):

| ΔE (eV) | From | To | r² along x, y, z (Å²) | f along x | f along y | f along z | Kind |
| --- | --- | --- | --- | --- | --- | --- | --- |
| 3.185 | V1 (Se p 96%) | C1 (Se p 39%, Si s 27%, Si p 16% and Se d 12%) | 0.1108, 0.0518, 0.0145 | 0.0927 | 0.0433 | 0.0121 | allowed |
| 3.189 | V1 (Se p 96%) | C2 (Se p 40%, Si s 28%, Si p 15% and Se d 12%) | 0.0000, 0.0000, 0.0000 | 0.0000 | 0.0000 | 0.0000 | forbidden |
| 3.189 | V2 (Se p 96%) | C1 (Se p 39%, Si s 27%, Si p 16% and Se d 12%) | 0.0000, 0.0000, 0.0000 | 0.0000 | 0.0000 | 0.0000 | forbidden |
| 3.193 | V2 (Se p 96%) | C2 (Se p 40%, Si s 28%, Si p 15% and Se d 12%) | 0.0511, 0.0511, 0.0248 | 0.0429 | 0.0428 | 0.0208 | weak |
| 3.245 | V3 (Se p 97%) | C1 (Se p 39%, Si s 27%, Si p 16% and Se d 12%) | 0.0000, 0.0000, 0.0000 | 0.0000 | 0.0000 | 0.0000 | forbidden |
| 3.249 | V3 (Se p 97%) | C2 (Se p 40%, Si s 28%, Si p 15% and Se d 12%) | 0.6756, 0.0236, 0.0252 | 0.5760 | 0.0201 | 0.0215 | allowed |
| 3.257 | V4 (Se p 97%) | C1 (Se p 39%, Si s 27%, Si p 16% and Se d 12%) | 0.6461, 0.0282, 0.0373 | 0.5523 | 0.0241 | 0.0319 | allowed |
| 3.261 | V4 (Se p 97%) | C2 (Se p 40%, Si s 28%, Si p 15% and Se d 12%) | 0.0000, 0.0000, 0.0000 | 0.0000 | 0.0000 | 0.0000 | forbidden |
| 3.458 | V1 (Se p 96%) | C3 (Se p 45% and Si s 32%) | 0.0000, 0.0000, 0.0000 | 0.0000 | 0.0000 | 0.0000 | forbidden |
| 3.462 | V2 (Se p 96%) | C3 (Se p 45% and Si s 32%) | 0.3915, 0.0479, 0.0115 | 0.3557 | 0.0435 | 0.0105 | allowed |
| 3.518 | V3 (Se p 97%) | C3 (Se p 45% and Si s 32%) | 0.0527, 0.0258, 0.0157 | 0.0487 | 0.0238 | 0.0145 | weak |
| 3.530 | V4 (Se p 97%) | C3 (Se p 45% and Si s 32%) | 0.0000, 0.0000, 0.0000 | 0.0000 | 0.0000 | 0.0000 | forbidden |

At Γ:

| ΔE (eV) | From | To | r² along x, y, z (Å²) | f along x | f along y | f along z | Kind |
| --- | --- | --- | --- | --- | --- | --- | --- |
| 3.059 | V1 (Se p 95%) | C1 (Se p 47% and Si s 32%) | 0.0023, 0.0323, 0.0004 | 0.0018 | 0.0260 | 0.0003 | weak |
| 3.120 | V2 (Se p 98%) | C1 (Se p 47% and Si s 32%) | 0.0000, 0.0000, 0.0000 | 0.0000 | 0.0000 | 0.0000 | forbidden |
| 3.303 | V3 (Se p 98%) | C1 (Se p 47% and Si s 32%) | 0.0000, 0.0000, 0.0000 | 0.0000 | 0.0000 | 0.0000 | forbidden |
| 3.345 | V4 (Se p 97%) | C1 (Se p 47% and Si s 32%) | 0.3968, 0.0020, 0.0044 | 0.3484 | 0.0017 | 0.0039 | allowed |
| 3.389 | V1 (Se p 95%) | C2 (Se p 37%, Si p 35% and Se d 16%) | 0.0098, 0.0015, 0.0002 | 0.0087 | 0.0014 | 0.0001 | weak |
| 3.450 | V2 (Se p 98%) | C2 (Se p 37%, Si p 35% and Se d 16%) | 0.0000, 0.0000, 0.0000 | 0.0000 | 0.0000 | 0.0000 | forbidden |
| 3.523 | V1 (Se p 95%) | C3 (Se p 45% and Si s 34%) | 1.5621, 0.0001, 0.0001 | 1.4445 | 0.0001 | 0.0001 | allowed |
| 3.584 | V2 (Se p 98%) | C3 (Se p 45% and Si s 34%) | 0.0000, 0.0000, 0.0000 | 0.0000 | 0.0000 | 0.0000 | forbidden |
| 3.632 | V3 (Se p 98%) | C2 (Se p 37%, Si p 35% and Se d 16%) | 0.0000, 0.0000, 0.0000 | 0.0000 | 0.0000 | 0.0000 | forbidden |
| 3.674 | V4 (Se p 97%) | C2 (Se p 37%, Si p 35% and Se d 16%) | 0.0084, 0.0103, 0.0063 | 0.0081 | 0.0099 | 0.0061 | weak |
| 3.687 | V1 (Se p 95%) | C4 (Se p 32%, Si s 29% and Se s 25%) | 0.0000, 0.0000, 0.0000 | 0.0000 | 0.0000 | 0.0000 | forbidden |
| 3.748 | V2 (Se p 98%) | C4 (Se p 32%, Si s 29% and Se s 25%) | 2.6937, 0.0044, 0.0021 | 2.6497 | 0.0043 | 0.0021 | allowed |

The lowest transition, at (0, 0, 0.333), goes from Se p 95% to Se p 46% and Si s 33%. It is weak, with f = 0.023 along y. The lowest allowed one at the points listed lies 0.143 eV higher, at (0.5, 0, -0.5).

#### The spectrum

These are rows of VASP's imaginary part, every 0.1 eV and then every 0.5, on the 5×4×3 mesh, from just under the gap, before any shift.

```
  frequency dependent IMAGINARY DIELECTRIC FUNCTION (independent particle, no local field effects) density-density
     E(ev)      X         Y         Z        XY        YZ        ZX
    2.800000    0.000000    0.000000    0.000000    0.000000    0.000000    0.000000
    2.900000    0.000000    0.000000    0.000000    0.000000    0.000000    0.000000
    3.000000    0.000000    0.000000    0.000000    0.000000    0.000000    0.000000
    3.100000    0.006358    0.008661    0.002235    0.000025   -0.000166    0.001349
    3.200000    0.073472    0.032087    0.012411   -0.010443    0.000443    0.014435
    3.300000    0.834448    0.357912    0.076630   -0.006782    0.001125    0.153299
    3.400000    1.082506    0.888622    0.081566   -0.059370    0.021617    0.109784
    3.500000    1.849470    1.249593    0.236236   -0.021970   -0.016745    0.279069
    3.600000    2.352849    1.524822    0.211608    0.031106    0.026483    0.187364
    3.700000    3.724586    2.436611    0.252065   -0.150942    0.064159    0.178043
    3.800000    3.594734    2.030693    0.220113    0.128204   -0.110676    0.023762
    3.900000    4.067369    2.297880    0.240049    0.070529   -0.030056   -0.190214
    4.000000    4.309547    2.320706    0.309911   -0.057203    0.009953   -0.366733
    4.100000    5.107658    2.827177    0.369763   -0.014539    0.048697   -0.422937
    4.200000    4.210590    3.019366    0.429715    0.093334    0.052303   -0.294345
    4.300000    3.604206    2.463496    0.560498   -0.037672    0.032120   -0.420788
    4.400000    3.142261    2.251803    0.602895    0.240962   -0.001267   -0.328526
    4.500000    3.461106    2.024189    0.499247    0.161705   -0.097987   -0.125065
    4.600000    4.528607    2.487646    0.946896    0.010055    0.042994    0.030881
    4.700000    3.195013    2.288517    1.056394   -0.346916   -0.185658   -0.004977
    4.800000    2.878364    2.670715    1.454165   -0.238946   -0.162136    0.372990
    4.900000    3.443328    3.609173    2.745468    0.138866    0.171514    0.648766
    5.000000    4.199163    4.208826    2.822172   -0.057234    0.023917    0.354484
    5.100000    4.339422    4.227123    3.275046   -0.231948    0.161553    0.033178
    5.200000    3.534744    3.622314    2.341875   -0.115414    0.052371   -0.205574
    5.300000    3.672828    5.347290    2.848725   -0.045231   -0.078534   -0.425901
    5.400000    4.899192    6.088529    4.161646   -0.252655   -0.034303   -0.987959
    5.500000    5.960846    6.562144    4.929983   -0.099356    0.071480   -2.089707
    5.600000    7.072578    7.068760    5.075255    0.414402   -0.816578   -2.943754
    5.700000    5.996638    5.119138    3.616568    0.016199    0.017064   -1.747798
    5.800000    4.879374    4.680937    4.032990    0.190729   -0.027235   -1.944413
    5.900000    4.609396    5.148449    4.517260    0.229787    0.048441   -1.724732
    6.000000    4.041875    5.005949    4.718052    0.125971    0.191245   -1.340901
    6.100000    4.055072    5.211402    4.999336    0.013910    0.234081   -1.072419
    6.200000    3.575553    5.641513    5.398586   -0.221258   -0.235943   -1.163605
    6.300000    3.458931    5.492015    4.891136   -0.021560   -0.017201   -1.066794
    6.400000    3.554238    5.817748    5.311738    0.216777   -0.200380   -0.957501
    6.500000    3.569696    5.041355    4.635792    0.153136   -0.024628   -0.550442
    6.600000    4.118029    5.009459    5.203824   -0.081036    0.011581   -0.288158
    6.700000    3.664989    4.974292    5.033381    0.018503   -0.061417   -0.066672
    6.800000    4.280191    5.057367    5.965709   -0.044913    0.159919   -0.030231
    6.900000    5.359983    5.430344    8.056722    0.020159   -0.005695   -0.550868
    7.000000    4.270678    6.239858    5.539680   -0.009002   -0.097388   -0.118582
    7.100000    4.418503    5.542119    6.076387   -0.080719   -0.124508   -0.339937
    7.200000    4.571488    5.771931    7.138233   -0.171124   -0.084316   -0.319365
    7.300000    4.778577    6.241610    7.167858    0.029824   -0.107486   -0.157578
    7.400000    4.197336    5.769576    6.432506   -0.015199   -0.080670   -0.092050
    7.500000    3.924313    4.769773    7.036117    0.039742    0.254859   -0.268788
    7.600000    3.886994    4.803124    8.141806    0.020081    0.368021    0.084742
    7.700000    4.381406    5.517638    8.710733    0.200564    0.308110    0.162171
    7.800000    4.561770    5.492986    7.181159    0.021208    0.023898   -0.037501
    7.900000    4.018981    5.468708    6.815625   -0.212795    0.038806   -0.286434
    8.000000    4.149926    6.113591    6.514472   -0.097334   -0.159653   -0.658447
    8.100000    3.873436    6.352915    6.255679   -0.100228    0.253073   -0.546688
    8.200000    4.143907    5.595371    6.623487    0.087026    0.203832   -0.072736
    8.300000    4.024401    6.002370    7.243989    0.223818    0.014707    0.334417
    8.400000    4.424388    5.497007    8.446695    0.289872    0.179542    0.347094
    8.500000    3.571385    4.044563    5.739970    0.103802    0.086366    0.545747
    8.600000    3.541537    3.789155    5.007720    0.073354   -0.193730    0.413088
    8.700000    3.548262    3.407520    4.329410   -0.021424    0.014227    0.683962
    8.800000    3.452758    3.300920    4.211838    0.001302    0.024863    0.248559
    8.900000    3.288422    3.128597    3.271419    0.006747    0.010376    0.124686
    9.000000    3.580479    3.039593    3.676921   -0.081781   -0.085228    0.282480
    9.100000    3.984653    3.484579    4.365173    0.051016   -0.018529    0.499095
    9.200000    3.751726    3.483529    3.923880   -0.021387   -0.075279    0.366374
    9.300000    3.658890    3.499020    3.917366    0.005026   -0.090212    0.494880
    9.400000    3.795687    3.695519    3.761660   -0.117239   -0.128284    0.371908
    9.500000    3.404388    3.556314    3.230797   -0.048879   -0.015577    0.130804
    9.600000    3.578645    3.698876    3.566696   -0.053173    0.152095    0.220217
    9.700000    3.167151    3.463398    3.383329    0.046182    0.188932    0.265339
    9.800000    3.181846    3.293143    2.969153   -0.115542    0.089670    0.097615
    9.900000    3.569560    3.179025    2.984013   -0.164880   -0.037905    0.058095
   10.000000    3.647073    4.774646    3.354873   -0.009719    0.109877   -0.023086
   10.100000    4.331590    4.554236    3.968604    0.140432   -0.133153    0.003538
   10.200000    4.053709    3.731618    3.949431    0.142508   -0.047410    0.631824
   10.300000    3.425018    3.785069    2.979362    0.221561    0.008893    0.190590
   10.400000    3.401886    2.905064    2.222642    0.152451   -0.037282    0.234770
   10.500000    3.482758    2.661317    1.976243    0.007229   -0.034787    0.310651
   10.600000    3.724125    2.780664    2.303611    0.016372    0.070942    0.296890
   10.700000    3.840344    3.213173    2.694797    0.014062    0.010812    0.316132
   10.800000    3.693719    3.482254    2.743816   -0.082072    0.012433    0.207905
   10.900000    3.873212    3.244671    3.258907    0.127826    0.024107    0.188717
   11.000000    3.948290    3.491373    3.090641   -0.044398   -0.050861    0.065418
   11.100000    3.839658    3.564844    3.423828   -0.062822    0.046318    0.109159
   11.200000    3.877899    3.346581    3.422105   -0.279469   -0.012025    0.269693
   11.300000    4.199830    3.330750    2.974078   -0.277721   -0.062396    0.300552
   11.400000    3.875718    3.263035    3.244333    0.101181    0.039222    0.035211
   11.500000    3.581524    3.105105    3.329384    0.028135    0.006023    0.196324
   11.600000    3.436658    2.939258    3.090875    0.097748   -0.143665    0.209235
   11.700000    3.232944    3.542081    3.126531    0.077195    0.143825    0.174403
   11.800000    2.880714    3.122445    2.677137   -0.054920    0.144190   -0.140482
   11.900000    2.877305    2.740003    2.617362    0.046156   -0.007570    0.151145
   12.000000    2.778329    2.378095    2.279996   -0.023413   -0.032620    0.220599
   12.100000    2.639250    2.216251    2.145233    0.041944    0.008302    0.141893
   12.200000    2.396101    2.335058    1.958784    0.008352    0.063994    0.269102
   12.300000    2.277471    2.139908    1.954296   -0.108730   -0.060858    0.292098
   12.400000    2.303357    2.107691    1.997535    0.015141   -0.050310    0.260555
   12.500000    2.242037    1.891265    1.967315   -0.045833   -0.063121    0.256115
   12.600000    2.326661    1.754086    1.991190   -0.006126   -0.060063    0.284460
   12.700000    2.146406    1.655527    1.983047   -0.024724   -0.034252    0.221132
   12.800000    2.028080    1.552966    1.872418    0.009321   -0.005554    0.169716
   12.900000    1.855391    1.432005    1.667822   -0.056398   -0.020521    0.138009
   13.000000    1.790008    1.397651    1.740780   -0.135876    0.006106    0.125880
   13.500000    1.687560    1.474900    1.634648    0.024257    0.025732   -0.009032
   14.000000    1.477281    1.493593    1.667296    0.016243    0.072622   -0.048716
   14.500000    1.353669    1.234303    1.269900    0.024444    0.009371   -0.054449
   15.000000    1.112484    1.058014    1.035822    0.037002   -0.062428    0.036609
   15.500000    0.964286    0.939660    0.885881   -0.007504    0.009139    0.035764
   16.000000    0.896500    0.882539    0.841394   -0.035264   -0.001043   -0.009534
   16.500000    0.753128    0.713020    0.718555    0.049365   -0.000095   -0.003235
   17.000000    0.725991    0.672348    0.662039   -0.040208   -0.015852    0.045398
   17.500000    0.621805    0.614861    0.577570    0.005917    0.006816    0.012495
   18.000000    0.543149    0.581477    0.561334   -0.006934   -0.005074   -0.010505
   18.500000    0.540084    0.526192    0.552545    0.017127   -0.007353   -0.003116
   19.000000    0.466728    0.475004    0.552641   -0.002582   -0.004343    0.006381
   19.500000    0.417296    0.448680    0.427953    0.004490    0.001699    0.017630
   20.000000    0.380976    0.423713    0.380857   -0.017015    0.014918    0.004636
   20.500000    0.343047    0.384224    0.342146    0.000380   -0.000240   -0.010492
   21.000000    0.310990    0.335701    0.333433   -0.009769    0.004126   -0.002734
   21.500000    0.326362    0.310063    0.305711   -0.000157    0.005434   -0.004587
   22.000000    0.295964    0.252477    0.273590   -0.002650   -0.005978    0.013780
   22.500000    0.230020    0.218481    0.245555   -0.003799   -0.002430    0.005182
   23.000000    0.208407    0.196266    0.206435   -0.005686    0.002865    0.012877
   23.500000    0.182435    0.176994    0.175035    0.000147    0.002016    0.004403
   24.000000    0.166952    0.172399    0.161319    0.002662    0.007784    0.004927
```

Every transition under 30 eV was moved up by the 0.615 eV that brings the gap to HSE06's, with its dipole kept, and ε₁ was found again. That takes the mean static permittivity from 4.43 to 4.15, with principal values from 3.87 to 4.33.

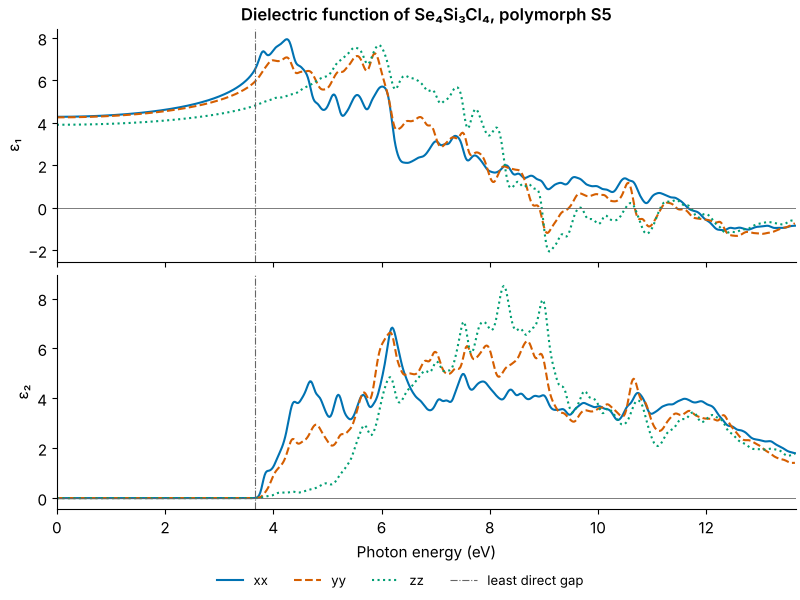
The real (top) and imaginary (bottom) diagonal parts of the dielectric tensor from independent transitions in r²SCAN+rVV10, moved up by 0.62 eV to HSE06's gap, smoothed by 0.05 eV.

The table gives the tensor that results, in the axes above, each value as a mean over 0.02 eV. The complex index is n + ik = √ε, the absorption coefficient is α = 4πk/λ, and the reflectance face on is |(√ε − 1)/(√ε + 1)|². In the table n, k and α are those of the mean of the tensor's diagonal, and R is the mean over its three principal polarisations.

| Energy (eV) | ε₁ xx | ε₁ yy | ε₁ zz | ε₁ xy | ε₁ xz | ε₁ yz | ε₂ xx | ε₂ yy | ε₂ zz | ε₂ xy | ε₂ xz | ε₂ yz | n | k | α (1/µm) | R (%) |
| --- | --- | --- | --- | --- | --- | --- | --- | --- | --- | --- | --- | --- | --- | --- | --- | --- |
| 0.0 | 4.29 | 4.26 | 3.91 | -0.01 | -0.14 | 0.00 | 0.00 | 0.00 | 0.00 | 0.00 | 0.00 | 0.00 | 2.038 | 0.000 | 0.00 | 11.7 |
| 0.5 | 4.31 | 4.28 | 3.92 | -0.01 | -0.14 | 0.00 | 0.00 | 0.00 | 0.00 | 0.00 | 0.00 | 0.00 | 2.042 | 0.000 | 0.00 | 11.7 |
| 1.0 | 4.36 | 4.33 | 3.96 | -0.01 | -0.14 | 0.00 | 0.00 | 0.00 | 0.00 | 0.00 | 0.00 | 0.00 | 2.053 | 0.000 | 0.00 | 11.9 |
| 1.5 | 4.46 | 4.42 | 4.02 | -0.01 | -0.15 | -0.01 | 0.00 | 0.00 | 0.00 | 0.00 | 0.00 | 0.00 | 2.073 | 0.000 | 0.00 | 12.2 |
| 2.0 | 4.62 | 4.55 | 4.11 | -0.01 | -0.16 | -0.01 | 0.00 | 0.00 | 0.00 | 0.00 | 0.00 | 0.00 | 2.104 | 0.000 | 0.00 | 12.6 |
| 2.5 | 4.86 | 4.76 | 4.24 | -0.01 | -0.17 | -0.01 | 0.00 | 0.00 | 0.00 | 0.00 | 0.00 | 0.00 | 2.149 | 0.000 | 0.00 | 13.3 |
| 2.7 | 4.99 | 4.86 | 4.30 | -0.01 | -0.17 | -0.01 | 0.00 | 0.00 | 0.00 | 0.00 | 0.00 | 0.00 | 2.173 | 0.000 | 0.00 | 13.6 |
| 2.8 | 5.07 | 4.93 | 4.34 | -0.01 | -0.18 | -0.01 | 0.00 | 0.00 | 0.00 | 0.00 | 0.00 | 0.00 | 2.186 | 0.000 | 0.00 | 13.8 |
| 2.9 | 5.15 | 4.99 | 4.38 | -0.01 | -0.18 | -0.01 | 0.00 | 0.00 | 0.00 | 0.00 | 0.00 | 0.00 | 2.200 | 0.000 | 0.00 | 14.0 |
| 3.0 | 5.25 | 5.07 | 4.42 | -0.01 | -0.18 | -0.01 | 0.00 | 0.00 | 0.00 | 0.00 | 0.00 | 0.00 | 2.216 | 0.000 | 0.00 | 14.3 |
| 3.1 | 5.35 | 5.15 | 4.47 | -0.01 | -0.19 | -0.01 | 0.00 | 0.00 | 0.00 | 0.00 | 0.00 | 0.00 | 2.234 | 0.000 | 0.00 | 14.5 |
| 3.2 | 5.48 | 5.25 | 4.51 | -0.01 | -0.19 | -0.01 | 0.00 | 0.00 | 0.00 | 0.00 | 0.00 | 0.00 | 2.254 | 0.000 | 0.00 | 14.8 |
| 3.3 | 5.62 | 5.35 | 4.57 | -0.01 | -0.19 | -0.01 | 0.00 | 0.00 | 0.00 | 0.00 | 0.00 | 0.00 | 2.276 | 0.000 | 0.00 | 15.1 |
| 3.4 | 5.79 | 5.48 | 4.63 | -0.02 | -0.20 | -0.01 | 0.00 | 0.00 | 0.00 | 0.00 | 0.00 | 0.00 | 2.301 | 0.000 | 0.00 | 15.5 |
| 3.5 | 5.99 | 5.62 | 4.69 | -0.02 | -0.20 | -0.01 | 0.00 | 0.00 | 0.00 | 0.00 | 0.00 | 0.00 | 2.331 | 0.000 | 0.00 | 15.9 |
| 3.6 | 6.26 | 5.80 | 4.76 | -0.02 | -0.20 | -0.01 | 0.00 | 0.00 | 0.00 | 0.00 | 0.00 | 0.00 | 2.368 | 0.000 | 0.00 | 16.4 |
| 3.7 | 6.67 | 6.04 | 4.85 | -0.03 | -0.19 | -0.01 | 0.00 | 0.01 | 0.00 | 0.00 | 0.00 | 0.00 | 2.419 | 0.001 | 0.03 | 17.1 |
| 3.8 | 7.77 | 6.41 | 4.97 | -0.05 | -0.19 | 0.00 | 0.15 | 0.03 | 0.01 | -0.01 | 0.00 | 0.00 | 2.527 | 0.013 | 0.50 | 18.5 |
| 3.9 | 7.07 | 6.73 | 5.04 | 0.06 | -0.09 | 0.01 | 0.83 | 0.34 | 0.08 | -0.05 | 0.13 | -0.01 | 2.507 | 0.083 | 3.28 | 18.4 |
| 4.0 | 7.41 | 6.92 | 5.14 | -0.01 | -0.20 | -0.02 | 1.04 | 1.10 | 0.09 | -0.06 | 0.11 | 0.04 | 2.552 | 0.146 | 5.90 | 19.1 |
| 4.1 | 7.62 | 6.87 | 5.18 | 0.06 | -0.32 | -0.03 | 1.74 | 1.22 | 0.23 | -0.04 | 0.28 | -0.01 | 2.569 | 0.207 | 8.61 | 19.5 |
| 4.2 | 7.87 | 7.05 | 5.21 | -0.03 | -0.47 | 0.01 | 2.24 | 1.44 | 0.21 | 0.05 | 0.20 | 0.02 | 2.602 | 0.250 | 10.63 | 20.0 |
| 4.3 | 8.07 | 7.12 | 5.34 | 0.02 | -0.47 | -0.04 | 3.44 | 2.24 | 0.24 | -0.14 | 0.16 | 0.06 | 2.642 | 0.373 | 16.27 | 21.1 |
| 4.4 | 6.57 | 6.04 | 5.33 | 0.18 | -0.72 | -0.08 | 4.16 | 2.41 | 0.29 | 0.13 | 0.09 | -0.22 | 2.489 | 0.459 | 20.49 | 19.9 |
| 4.5 | 6.75 | 6.48 | 5.55 | -0.08 | -0.74 | 0.02 | 3.95 | 2.23 | 0.22 | 0.12 | -0.14 | -0.04 | 2.537 | 0.421 | 19.18 | 20.3 |
| 4.6 | 6.43 | 6.41 | 5.69 | -0.07 | -0.65 | 0.02 | 4.22 | 2.31 | 0.30 | -0.04 | -0.33 | 0.01 | 2.526 | 0.451 | 21.01 | 20.4 |
| 4.7 | 5.47 | 6.47 | 5.81 | -0.05 | -0.43 | 0.01 | 5.19 | 2.75 | 0.36 | 0.06 | -0.43 | 0.04 | 2.494 | 0.555 | 26.43 | 21.2 |
| 4.8 | 5.19 | 5.89 | 5.98 | 0.08 | -0.36 | -0.05 | 4.05 | 3.06 | 0.41 | 0.09 | -0.29 | 0.05 | 2.440 | 0.514 | 24.99 | 20.1 |
| 4.9 | 4.45 | 5.47 | 6.14 | 0.10 | -0.38 | -0.07 | 3.84 | 2.57 | 0.54 | -0.06 | -0.39 | 0.03 | 2.365 | 0.490 | 24.34 | 19.1 |
| 5.0 | 4.62 | 5.53 | 6.16 | -0.01 | -0.13 | -0.08 | 3.26 | 2.37 | 0.63 | 0.25 | -0.35 | -0.01 | 2.373 | 0.440 | 22.28 | 18.6 |
| 5.1 | 5.54 | 6.07 | 6.50 | -0.19 | -0.21 | -0.11 | 3.30 | 2.04 | 0.50 | 0.17 | -0.10 | -0.08 | 2.487 | 0.391 | 20.22 | 19.7 |
| 5.2 | 5.08 | 6.66 | 6.94 | -0.36 | -0.08 | 0.10 | 4.27 | 2.28 | 0.84 | 0.00 | -0.06 | -0.04 | 2.542 | 0.484 | 25.53 | 21.3 |
| 5.3 | 4.27 | 6.21 | 7.04 | -0.27 | -0.17 | -0.16 | 3.28 | 2.34 | 1.04 | -0.35 | -0.01 | -0.16 | 2.459 | 0.451 | 24.24 | 19.8 |
| 5.4 | 4.53 | 6.58 | 7.24 | 0.19 | -0.35 | 0.08 | 3.16 | 2.84 | 1.46 | -0.30 | 0.41 | -0.21 | 2.521 | 0.493 | 26.99 | 20.7 |
| 5.5 | 5.25 | 7.23 | 7.80 | 0.05 | -0.49 | 0.14 | 3.29 | 3.21 | 2.14 | 0.02 | 0.46 | -0.10 | 2.656 | 0.543 | 30.25 | 22.5 |
| 5.6 | 5.29 | 7.24 | 7.61 | 0.08 | -0.94 | 0.28 | 4.09 | 4.10 | 2.63 | -0.14 | 0.36 | -0.06 | 2.677 | 0.674 | 38.23 | 23.7 |
| 5.7 | 4.64 | 6.27 | 6.88 | -0.09 | -1.28 | -0.06 | 4.35 | 4.36 | 3.23 | -0.15 | 0.06 | 0.20 | 2.557 | 0.778 | 44.96 | 23.2 |
| 5.8 | 5.14 | 6.88 | 7.00 | 0.03 | -1.38 | -0.07 | 3.32 | 3.54 | 2.25 | -0.09 | -0.18 | 0.04 | 2.586 | 0.587 | 34.53 | 21.7 |
| 5.9 | 5.33 | 7.46 | 7.57 | -0.03 | -1.54 | -0.08 | 3.68 | 5.22 | 2.82 | -0.03 | -0.36 | -0.06 | 2.704 | 0.722 | 43.19 | 24.0 |
| 6.0 | 5.77 | 6.24 | 7.67 | 0.04 | -1.77 | -0.10 | 4.66 | 6.18 | 3.91 | -0.32 | -0.96 | -0.01 | 2.717 | 0.905 | 55.03 | 25.6 |
| 6.1 | 5.64 | 5.42 | 7.06 | 0.34 | -1.82 | 0.07 | 5.70 | 6.50 | 4.65 | -0.21 | -1.83 | -0.07 | 2.673 | 1.051 | 64.96 | 26.4 |
| 6.2 | 3.68 | 4.12 | 5.79 | 0.21 | -0.77 | -0.21 | 7.21 | 7.29 | 5.07 | 0.37 | -2.81 | -0.64 | 2.497 | 1.306 | 82.05 | 27.8 |
| 6.3 | 2.48 | 3.80 | 5.79 | 0.15 | 0.04 | 0.24 | 6.04 | 5.32 | 3.57 | -0.12 | -1.77 | 0.08 | 2.283 | 1.090 | 69.59 | 24.5 |
| 6.4 | 2.13 | 3.86 | 6.28 | 0.19 | 0.05 | 0.06 | 4.94 | 4.80 | 3.90 | 0.18 | -1.85 | -0.04 | 2.259 | 1.006 | 65.27 | 23.0 |
| 6.5 | 2.15 | 4.08 | 6.11 | 0.03 | 0.56 | 0.18 | 4.55 | 5.16 | 4.46 | 0.19 | -1.73 | 0.01 | 2.278 | 1.037 | 68.31 | 23.6 |
| 6.6 | 2.19 | 4.14 | 6.14 | -0.16 | 0.77 | 0.14 | 4.21 | 5.06 | 4.69 | 0.19 | -1.42 | 0.14 | 2.280 | 1.021 | 68.27 | 23.4 |
| 6.7 | 2.46 | 4.36 | 6.02 | -0.18 | 0.72 | -0.05 | 4.00 | 5.16 | 4.93 | 0.02 | -1.14 | 0.23 | 2.306 | 1.018 | 69.14 | 23.3 |
| 6.8 | 2.44 | 4.07 | 5.76 | 0.02 | 0.63 | -0.21 | 3.62 | 5.71 | 5.22 | -0.30 | -1.08 | -0.21 | 2.284 | 1.061 | 73.15 | 23.3 |
| 6.9 | 2.81 | 4.10 | 5.58 | 0.00 | 0.70 | 0.00 | 3.42 | 5.18 | 4.76 | 0.01 | -1.05 | -0.01 | 2.265 | 0.983 | 68.75 | 22.2 |
| 7.0 | 3.22 | 3.23 | 5.31 | 0.13 | 0.81 | 0.16 | 3.59 | 5.99 | 5.54 | 0.13 | -1.01 | -0.32 | 2.270 | 1.111 | 78.79 | 24.0 |
| 7.1 | 2.60 | 2.65 | 4.50 | -0.02 | 1.59 | 0.08 | 3.75 | 5.28 | 4.90 | 0.09 | -0.82 | -0.01 | 2.112 | 1.100 | 79.17 | 23.6 |
| 7.2 | 2.99 | 3.10 | 5.03 | -0.07 | 1.25 | 0.12 | 4.10 | 5.03 | 5.21 | -0.10 | -0.42 | 0.02 | 2.209 | 1.082 | 78.99 | 23.5 |
| 7.3 | 3.25 | 3.39 | 5.43 | 0.02 | 1.07 | 0.17 | 3.64 | 4.89 | 4.95 | 0.02 | -0.10 | -0.13 | 2.243 | 1.002 | 74.13 | 22.4 |
| 7.4 | 3.23 | 3.07 | 5.75 | 0.03 | 0.69 | 0.04 | 4.40 | 5.26 | 5.96 | -0.08 | -0.04 | 0.17 | 2.302 | 1.131 | 84.84 | 24.6 |
| 7.5 | 2.95 | 3.81 | 5.56 | 0.05 | 0.30 | -0.20 | 5.29 | 5.22 | 7.28 | 0.02 | -0.24 | 0.08 | 2.379 | 1.246 | 94.75 | 26.6 |
| 7.6 | 2.08 | 2.54 | 3.30 | -0.02 | 0.67 | 0.08 | 4.35 | 6.34 | 5.80 | -0.02 | -0.19 | -0.11 | 2.090 | 1.315 | 101.33 | 25.9 |
| 7.7 | 2.56 | 2.67 | 4.76 | -0.11 | 0.46 | -0.02 | 4.32 | 5.45 | 5.79 | -0.03 | -0.34 | -0.07 | 2.178 | 1.190 | 92.90 | 24.5 |
| 7.8 | 2.28 | 2.60 | 4.47 | 0.02 | 0.79 | 0.13 | 4.74 | 5.81 | 7.18 | -0.15 | -0.48 | -0.07 | 2.213 | 1.335 | 105.53 | 26.9 |
| 7.9 | 1.99 | 2.37 | 3.71 | 0.14 | 0.69 | 0.12 | 4.71 | 6.11 | 7.13 | -0.03 | -0.20 | -0.04 | 2.151 | 1.391 | 111.38 | 27.5 |
| 8.0 | 1.62 | 1.30 | 3.25 | 0.08 | 0.66 | 0.13 | 4.41 | 6.10 | 6.53 | -0.03 | -0.12 | -0.04 | 2.012 | 1.411 | 114.44 | 27.5 |
| 8.1 | 1.50 | 1.09 | 3.93 | 0.01 | 0.67 | 0.45 | 4.12 | 4.93 | 6.80 | 0.07 | -0.27 | 0.20 | 1.986 | 1.330 | 109.20 | 26.1 |
| 8.2 | 1.69 | 1.92 | 3.47 | 0.06 | 0.55 | 0.15 | 3.95 | 4.78 | 8.20 | 0.00 | 0.03 | 0.44 | 2.058 | 1.370 | 113.90 | 26.1 |
| 8.3 | 2.18 | 2.02 | 1.50 | 0.06 | 0.57 | -0.08 | 4.20 | 5.29 | 8.66 | 0.14 | 0.09 | 0.40 | 2.030 | 1.490 | 125.35 | 28.0 |
| 8.4 | 1.70 | 1.93 | 0.96 | -0.13 | 0.40 | -0.31 | 4.59 | 5.32 | 7.10 | 0.01 | -0.10 | 0.23 | 1.924 | 1.474 | 125.47 | 28.0 |
| 8.5 | 1.64 | 1.74 | 1.37 | -0.16 | 0.22 | -0.17 | 3.94 | 5.47 | 6.47 | -0.14 | -0.19 | 0.10 | 1.885 | 1.403 | 120.90 | 26.4 |
| 8.6 | 1.32 | 1.61 | 0.71 | 0.23 | 0.28 | -0.15 | 4.35 | 6.05 | 6.77 | -0.14 | -0.55 | -0.13 | 1.880 | 1.522 | 132.70 | 28.8 |
| 8.7 | 1.45 | 0.85 | 1.10 | 0.17 | 0.94 | 0.28 | 3.87 | 6.37 | 6.23 | -0.02 | -0.58 | 0.13 | 1.836 | 1.496 | 131.95 | 28.3 |
| 8.8 | 1.62 | -0.05 | 0.71 | 0.20 | 1.00 | -0.08 | 4.03 | 5.78 | 6.76 | 0.09 | -0.03 | 0.23 | 1.779 | 1.552 | 138.40 | 29.7 |
| 8.9 | 1.33 | 0.45 | 0.98 | 0.19 | 1.14 | -0.18 | 3.96 | 5.67 | 7.15 | 0.18 | 0.28 | 0.06 | 1.815 | 1.541 | 138.98 | 29.3 |
| 9.0 | 1.25 | -1.12 | -1.05 | -0.06 | 0.80 | -0.05 | 4.23 | 5.65 | 8.50 | 0.32 | 0.43 | 0.10 | 1.707 | 1.794 | 163.69 | 34.6 |
| 9.1 | 0.84 | -1.14 | -2.19 | -0.06 | 0.78 | 0.01 | 3.59 | 4.21 | 6.00 | 0.10 | 0.48 | 0.12 | 1.387 | 1.658 | 152.95 | 34.0 |
| 9.2 | 1.15 | -0.65 | -1.82 | -0.13 | 0.42 | -0.17 | 3.51 | 3.74 | 5.10 | 0.08 | 0.55 | -0.15 | 1.360 | 1.513 | 141.04 | 30.9 |
| 9.3 | 1.26 | -0.20 | -1.14 | -0.07 | 0.38 | -0.05 | 3.43 | 3.24 | 4.10 | 0.00 | 0.60 | 0.04 | 1.335 | 1.345 | 126.73 | 27.2 |
| 9.4 | 0.99 | -0.19 | -1.57 | -0.05 | 0.11 | -0.04 | 3.58 | 3.34 | 4.43 | 0.01 | 0.32 | 0.03 | 1.329 | 1.423 | 135.60 | 29.0 |
| 9.5 | 1.38 | 0.07 | -0.95 | -0.04 | 0.31 | -0.03 | 3.28 | 3.12 | 3.33 | -0.01 | 0.14 | -0.02 | 1.307 | 1.241 | 119.49 | 25.3 |
| 9.6 | 1.34 | 0.62 | -0.04 | -0.11 | 0.44 | -0.09 | 3.68 | 3.01 | 3.60 | -0.02 | 0.29 | -0.07 | 1.437 | 1.194 | 116.20 | 22.6 |
| 9.7 | 1.40 | 0.65 | 0.25 | 0.06 | 0.42 | 0.03 | 3.79 | 3.44 | 4.05 | 0.01 | 0.45 | -0.09 | 1.516 | 1.239 | 121.83 | 23.2 |
| 9.8 | 1.09 | 0.50 | -0.72 | -0.03 | 0.17 | -0.01 | 3.73 | 3.51 | 4.09 | -0.02 | 0.39 | -0.09 | 1.428 | 1.323 | 131.39 | 25.7 |
| 9.9 | 0.93 | 0.58 | -0.58 | -0.01 | 0.21 | 0.00 | 3.71 | 3.49 | 4.06 | 0.01 | 0.44 | -0.07 | 1.428 | 1.314 | 131.85 | 25.3 |
| 10.0 | 1.07 | 0.69 | -0.93 | -0.06 | -0.02 | 0.07 | 3.77 | 3.66 | 3.98 | -0.06 | 0.39 | -0.07 | 1.430 | 1.330 | 134.79 | 26.0 |
| 10.1 | 0.81 | 0.67 | -0.35 | 0.01 | -0.07 | 0.11 | 3.52 | 3.50 | 3.19 | -0.04 | 0.19 | 0.03 | 1.379 | 1.235 | 126.38 | 23.7 |
| 10.2 | 0.85 | 0.27 | -0.61 | -0.03 | 0.14 | 0.12 | 3.60 | 3.83 | 3.78 | -0.06 | 0.22 | 0.11 | 1.398 | 1.336 | 138.16 | 26.2 |
| 10.3 | 0.68 | 0.27 | -0.53 | 0.08 | 0.13 | 0.00 | 3.27 | 3.60 | 3.43 | 0.00 | 0.21 | 0.24 | 1.338 | 1.283 | 133.99 | 25.1 |
| 10.4 | 1.25 | 0.41 | -0.49 | -0.01 | 0.01 | -0.12 | 3.12 | 3.29 | 3.02 | -0.09 | 0.09 | 0.09 | 1.334 | 1.179 | 124.24 | 22.9 |
| 10.5 | 1.57 | 0.95 | 0.00 | 0.03 | 0.09 | -0.07 | 3.41 | 3.12 | 2.96 | -0.15 | 0.09 | -0.05 | 1.434 | 1.103 | 117.43 | 20.5 |
| 10.6 | 1.25 | 1.26 | 0.34 | 0.21 | 0.21 | -0.13 | 3.61 | 4.58 | 3.22 | -0.02 | -0.03 | 0.11 | 1.560 | 1.218 | 130.86 | 22.6 |
| 10.7 | 1.11 | -0.56 | -0.15 | 0.24 | 0.44 | -0.12 | 4.26 | 4.80 | 3.96 | 0.09 | -0.03 | -0.14 | 1.496 | 1.450 | 157.28 | 28.7 |
| 10.8 | 0.50 | -0.43 | -0.77 | 0.19 | 0.39 | 0.02 | 3.98 | 3.68 | 3.91 | 0.11 | 0.56 | -0.09 | 1.348 | 1.431 | 156.67 | 29.3 |
| 10.9 | 0.01 | -1.00 | -1.26 | -0.04 | 0.06 | 0.19 | 3.60 | 3.83 | 3.01 | 0.30 | 0.22 | -0.13 | 1.186 | 1.468 | 162.14 | 32.0 |
| 11.0 | 0.62 | -0.85 | -1.04 | -0.07 | 0.09 | -0.03 | 3.31 | 2.94 | 2.31 | 0.16 | 0.24 | -0.01 | 1.109 | 1.286 | 143.34 | 29.2 |
| 11.1 | 0.72 | -0.33 | -0.33 | -0.20 | 0.10 | 0.11 | 3.46 | 2.70 | 2.03 | 0.07 | 0.32 | -0.08 | 1.172 | 1.164 | 130.99 | 24.0 |
| 11.2 | 0.62 | 0.18 | 0.26 | -0.03 | 0.11 | 0.06 | 3.76 | 2.69 | 2.26 | 0.00 | 0.26 | 0.06 | 1.280 | 1.134 | 128.72 | 21.2 |
| 11.3 | 0.57 | 0.25 | 0.27 | -0.13 | 0.09 | -0.02 | 3.80 | 3.16 | 2.70 | 0.06 | 0.27 | 0.01 | 1.342 | 1.200 | 137.44 | 22.5 |
| 11.4 | 0.52 | 0.21 | 0.31 | -0.03 | -0.12 | 0.01 | 3.65 | 3.41 | 2.72 | -0.06 | 0.23 | 0.00 | 1.346 | 1.210 | 139.85 | 22.7 |
| 11.5 | 0.33 | -0.16 | 0.37 | -0.02 | 0.12 | 0.06 | 3.83 | 3.32 | 3.19 | 0.13 | 0.16 | -0.02 | 1.348 | 1.279 | 149.12 | 24.7 |
| 11.6 | 0.10 | -0.05 | 0.07 | -0.16 | 0.03 | -0.08 | 4.02 | 3.43 | 3.10 | 0.02 | 0.08 | 0.03 | 1.333 | 1.318 | 155.00 | 25.7 |
| 11.7 | -0.12 | -0.33 | 0.12 | -0.20 | 0.15 | -0.02 | 3.90 | 3.66 | 3.39 | -0.01 | 0.06 | 0.07 | 1.331 | 1.371 | 162.61 | 27.2 |
| 11.8 | -0.11 | -0.43 | -0.38 | -0.20 | 0.12 | -0.04 | 3.85 | 3.35 | 3.52 | -0.17 | 0.24 | 0.00 | 1.281 | 1.395 | 166.90 | 28.5 |
| 11.9 | -0.25 | -0.52 | -0.42 | 0.03 | 0.02 | -0.01 | 3.96 | 3.30 | 2.93 | -0.28 | 0.29 | -0.08 | 1.229 | 1.381 | 166.62 | 28.6 |
| 12.0 | -0.58 | -0.54 | -0.31 | 0.21 | 0.09 | 0.08 | 3.79 | 3.20 | 3.21 | 0.01 | 0.04 | 0.03 | 1.216 | 1.399 | 170.16 | 29.2 |
| 12.1 | -0.80 | -0.64 | -0.52 | 0.00 | 0.10 | -0.11 | 3.81 | 3.26 | 3.48 | 0.07 | 0.26 | 0.06 | 1.209 | 1.454 | 178.36 | 30.9 |
| 12.2 | -1.08 | -0.85 | -0.88 | 0.06 | -0.06 | 0.01 | 3.40 | 3.05 | 3.17 | 0.05 | 0.32 | -0.16 | 1.097 | 1.462 | 180.83 | 32.9 |
| 12.3 | -1.01 | -0.63 | -1.04 | 0.00 | -0.27 | 0.21 | 3.25 | 3.60 | 3.22 | -0.01 | 0.33 | 0.01 | 1.136 | 1.477 | 184.14 | 32.7 |
| 12.4 | -0.93 | -1.23 | -1.14 | 0.03 | -0.08 | 0.07 | 2.85 | 3.10 | 2.63 | -0.09 | -0.12 | 0.12 | 0.992 | 1.443 | 181.34 | 34.5 |
| 12.5 | -0.99 | -1.31 | -1.13 | 0.07 | 0.23 | -0.16 | 2.93 | 2.78 | 2.64 | 0.01 | 0.08 | 0.05 | 0.965 | 1.441 | 182.59 | 35.1 |
| 12.6 | -0.84 | -1.40 | -1.07 | -0.06 | 0.09 | 0.04 | 2.71 | 2.51 | 2.27 | 0.03 | 0.23 | -0.06 | 0.902 | 1.384 | 176.79 | 35.1 |
| 12.7 | -0.96 | -1.19 | -1.00 | -0.03 | 0.03 | 0.00 | 2.63 | 2.27 | 2.18 | 0.04 | 0.17 | 0.02 | 0.875 | 1.348 | 173.52 | 34.6 |
| 12.8 | -1.06 | -1.14 | -1.01 | -0.10 | 0.13 | -0.04 | 2.39 | 2.32 | 1.96 | 0.03 | 0.25 | 0.07 | 0.836 | 1.331 | 172.63 | 35.3 |
| 12.9 | -0.93 | -1.21 | -0.81 | -0.01 | 0.07 | -0.11 | 2.34 | 2.22 | 2.00 | -0.13 | 0.28 | -0.03 | 0.841 | 1.300 | 169.91 | 34.0 |
| 13.0 | -0.90 | -1.22 | -0.73 | 0.01 | -0.05 | -0.04 | 2.30 | 2.13 | 2.01 | 0.01 | 0.27 | -0.06 | 0.836 | 1.284 | 169.13 | 33.4 |
| 13.1 | -0.85 | -1.18 | -0.65 | 0.01 | -0.06 | 0.00 | 2.23 | 1.88 | 1.93 | -0.05 | 0.25 | -0.06 | 0.810 | 1.245 | 165.27 | 33.1 |
| 13.2 | -0.90 | -1.18 | -0.68 | -0.01 | -0.12 | 0.05 | 2.38 | 1.80 | 2.00 | -0.01 | 0.28 | -0.08 | 0.818 | 1.261 | 168.70 | 33.5 |
| 13.3 | -0.92 | -1.04 | -0.70 | 0.02 | -0.13 | 0.02 | 2.12 | 1.64 | 1.92 | -0.04 | 0.19 | -0.02 | 0.776 | 1.219 | 164.39 | 33.4 |
| 13.4 | -0.94 | -0.92 | -0.80 | -0.01 | -0.17 | 0.02 | 2.04 | 1.55 | 1.91 | 0.00 | 0.19 | -0.02 | 0.758 | 1.209 | 164.21 | 33.5 |
| 13.5 | -0.91 | -0.92 | -0.65 | -0.05 | -0.17 | 0.02 | 1.84 | 1.46 | 1.64 | -0.04 | 0.14 | -0.01 | 0.712 | 1.156 | 158.18 | 33.4 |
| 13.6 | -0.86 | -0.75 | -0.58 | 0.03 | -0.17 | 0.05 | 1.82 | 1.40 | 1.74 | -0.14 | 0.12 | -0.01 | 0.735 | 1.128 | 155.42 | 31.5 |
| 14.0 | -0.67 | -0.40 | -0.44 | 0.02 | -0.15 | -0.01 | 1.86 | 1.40 | 1.65 | 0.10 | 0.00 | 0.02 | 0.778 | 1.051 | 149.20 | 27.0 |
| 14.5 | -0.76 | -0.58 | -0.61 | 0.02 | -0.05 | 0.05 | 1.77 | 1.49 | 1.67 | 0.00 | 0.03 | 0.00 | 0.746 | 1.100 | 161.65 | 29.9 |
| 15.0 | -0.69 | -0.62 | -0.82 | 0.00 | -0.05 | -0.02 | 1.40 | 1.38 | 1.39 | -0.02 | 0.03 | -0.05 | 0.652 | 1.066 | 162.00 | 32.5 |
| 15.5 | -0.60 | -0.51 | -0.63 | 0.03 | 0.01 | -0.05 | 1.17 | 1.15 | 1.15 | 0.01 | 0.05 | -0.05 | 0.598 | 0.968 | 152.07 | 31.5 |
| 16.0 | -0.48 | -0.36 | -0.47 | 0.00 | -0.01 | 0.01 | 0.98 | 0.96 | 0.94 | -0.03 | 0.01 | 0.01 | 0.556 | 0.864 | 140.06 | 29.8 |
| 16.5 | -0.44 | -0.37 | -0.41 | -0.01 | -0.02 | 0.02 | 0.87 | 0.85 | 0.87 | -0.02 | -0.02 | -0.01 | 0.524 | 0.825 | 137.90 | 30.2 |
| 17.0 | -0.30 | -0.32 | -0.33 | 0.04 | 0.01 | -0.01 | 0.74 | 0.75 | 0.72 | 0.03 | -0.02 | 0.02 | 0.492 | 0.749 | 129.09 | 29.4 |
| 17.5 | -0.24 | -0.15 | -0.21 | 0.00 | 0.02 | 0.01 | 0.76 | 0.62 | 0.62 | -0.01 | 0.03 | 0.01 | 0.498 | 0.671 | 119.01 | 26.1 |
| 18.0 | -0.21 | -0.09 | -0.11 | 0.01 | -0.02 | 0.00 | 0.62 | 0.64 | 0.60 | 0.01 | -0.02 | 0.00 | 0.499 | 0.621 | 113.23 | 24.2 |
| 18.5 | -0.13 | -0.09 | -0.03 | -0.02 | -0.03 | -0.02 | 0.57 | 0.59 | 0.58 | 0.02 | 0.00 | 0.02 | 0.501 | 0.579 | 108.56 | 22.6 |
| 19.0 | -0.07 | -0.02 | -0.01 | 0.01 | 0.01 | -0.03 | 0.54 | 0.54 | 0.56 | 0.00 | -0.02 | 0.01 | 0.507 | 0.541 | 104.13 | 20.9 |
| 19.5 | -0.04 | -0.03 | -0.04 | -0.01 | 0.01 | 0.00 | 0.49 | 0.51 | 0.54 | 0.00 | 0.01 | -0.01 | 0.487 | 0.526 | 103.87 | 21.7 |
| 20.0 | 0.01 | 0.04 | -0.02 | 0.01 | -0.01 | 0.01 | 0.41 | 0.44 | 0.44 | 0.00 | 0.03 | -0.02 | 0.468 | 0.458 | 92.86 | 20.9 |
| 20.5 | 0.07 | 0.07 | 0.05 | -0.02 | -0.01 | 0.02 | 0.37 | 0.44 | 0.39 | -0.01 | 0.01 | -0.01 | 0.483 | 0.414 | 86.03 | 18.5 |
| 21.0 | 0.10 | 0.09 | 0.09 | 0.00 | -0.01 | 0.00 | 0.34 | 0.39 | 0.34 | 0.00 | 0.00 | 0.01 | 0.483 | 0.371 | 78.95 | 17.4 |
| 21.5 | 0.15 | 0.13 | 0.15 | 0.00 | 0.00 | 0.00 | 0.32 | 0.34 | 0.32 | 0.00 | 0.00 | -0.01 | 0.501 | 0.327 | 71.24 | 15.1 |
| 22.0 | 0.19 | 0.17 | 0.19 | 0.00 | 0.01 | 0.00 | 0.32 | 0.31 | 0.29 | 0.01 | 0.00 | 0.00 | 0.520 | 0.297 | 66.13 | 13.3 |
| 22.5 | 0.20 | 0.16 | 0.21 | 0.00 | 0.01 | -0.01 | 0.28 | 0.26 | 0.26 | 0.00 | 0.01 | 0.00 | 0.508 | 0.263 | 59.99 | 13.4 |
| 23.0 | 0.21 | 0.22 | 0.24 | 0.01 | 0.00 | 0.00 | 0.24 | 0.23 | 0.25 | 0.00 | 0.01 | 0.00 | 0.526 | 0.228 | 53.26 | 11.6 |
| 23.5 | 0.25 | 0.25 | 0.25 | 0.00 | 0.00 | 0.00 | 0.22 | 0.21 | 0.22 | -0.01 | 0.02 | 0.00 | 0.538 | 0.200 | 47.68 | 10.5 |
| 24.0 | 0.29 | 0.28 | 0.28 | 0.00 | -0.01 | 0.00 | 0.19 | 0.19 | 0.19 | 0.01 | 0.01 | 0.00 | 0.559 | 0.169 | 41.17 | 9.1 |
| 24.5 | 0.32 | 0.31 | 0.32 | 0.00 | 0.00 | 0.00 | 0.17 | 0.17 | 0.17 | 0.00 | 0.00 | 0.00 | 0.583 | 0.143 | 35.59 | 7.7 |
| 25.0 | 0.34 | 0.34 | 0.35 | 0.00 | -0.01 | 0.00 | 0.15 | 0.14 | 0.16 | 0.00 | 0.00 | 0.00 | 0.599 | 0.124 | 31.53 | 6.8 |

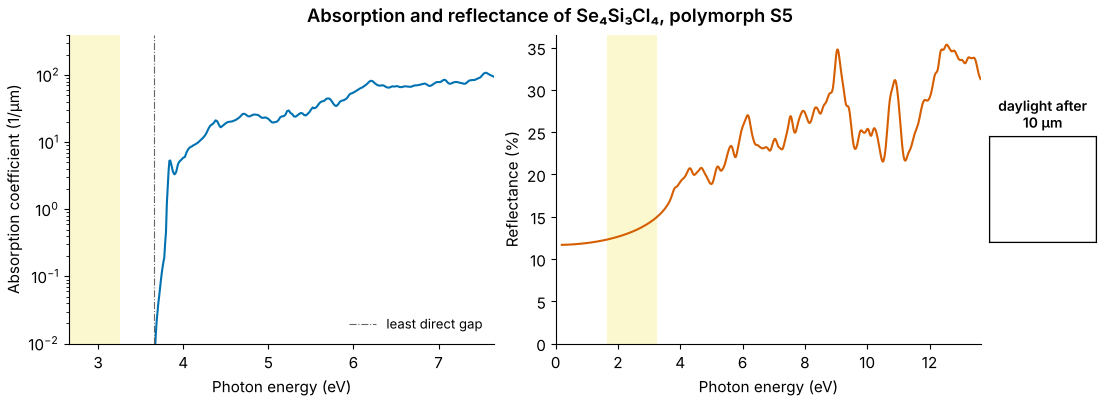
The absorption coefficient of the mean permittivity (left), and the reflectance face on as a mean over polarisations, smoothed by 0.05 eV (middle), moved up by 0.62 eV to HSE06's gap. Yellow marks the visible range. The square is the colour of daylight after 10 µm of the crystal, with no loss to reflection.

Daylight that has passed 10 µm of the crystal has the CIELAB coordinates L* 100, a* 0, b* 0, which is colourless. With no shift it has L* 100, a* 0, b* 0, which is colourless. Daylight and the eye are the CIE's standards, D65 and the observer of 1931. Excitons, which are left out, absorb below the gap, and so could colour it.

These are the most prominent peaks of the mean ε₂ between bands below 14 eV, after smoothing by 0.1 eV. The shares are those of the transitions within 0.25 eV of each, by the shells on which they start and end.

| Energy (eV) | ε₂ | Largest shares |
| --- | --- | --- |
| 6.18 | 5.68 | Se p → Se p 27%, Se p → Si p 21% and Se p → Si s 12% |
| 7.90 | 5.79 | Se p → Si p 19%, Se p → Se p 18% and Cl p → Se p 8% |
| 10.72 | 4.02 | Cl p → Si s 10%, Cl p → Cl p 10% and Se p → Se d 9% |
| 11.70 | 3.54 | Cl p → Si p 15%, Cl p → Se p 12% and Cl p → Se d 12% |

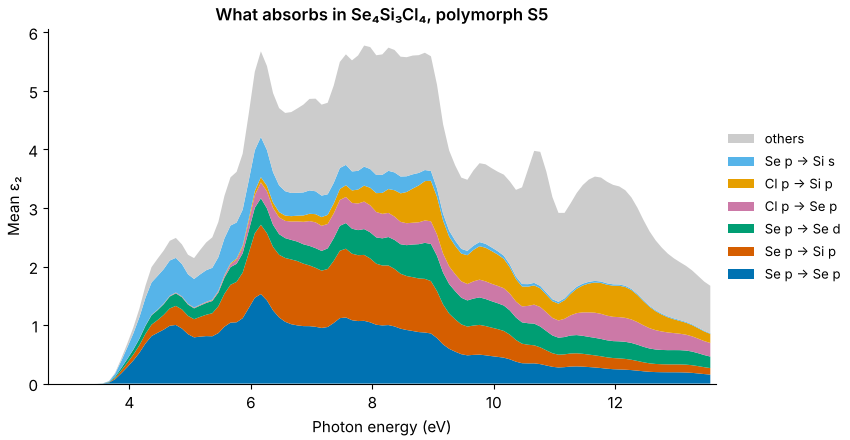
The mean ε₂, moved up by 0.62 eV to HSE06's gap, smoothed by 0.1 eV and split by the shells on which its transitions start and end. The shares are those at the coarser mesh's points, by the states' weights in the atoms' spheres.

#### Energy loss and films

A fast electron loses energy in proportion to −Im(1/ε), which peaks at a plasmon, where ε₁ passes through zero. A peak at which ε₁ stays far from zero comes from transitions between bands, and the main plasmon can lie above the range shown. Local fields, which are left out, move such peaks, and transitions above 30 eV count here only by their static part.

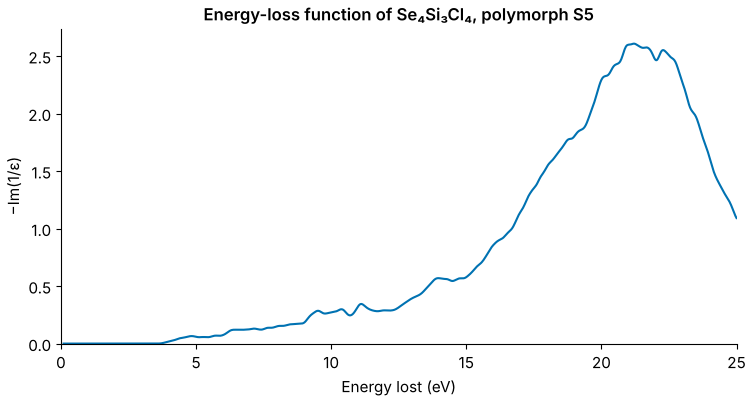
The loss function of the mean permittivity, as fast electrons would see it at small angles, moved up by 0.62 eV to HSE06's gap, smoothed by 0.1 eV.

| Peak (eV) | −Im(1/ε) | ε₁ there | ε₂ there |
| --- | --- | --- | --- |
| 21.20 | 2.61 | 0.10 | 0.35 |

A free-standing film of thickness d passes the share |(1 − r²) e^(iδ) / (1 − r² e^(2iδ))|² of the light, with r = (√ε − 1)/(√ε + 1) and δ = 2π √ε d/λ. The table gives it in %, for the mean permittivity.

| Wavelength (nm) | 50 nm | 200 nm | 1000 nm |
| --- | --- | --- | --- |
| 193 | 2.7 | 0.0 | 0.0 |
| 248 | 25.8 | 0.8 | 0.0 |
| 355 | 58.8 | 56.4 | 89.0 |
| 405 | 56.5 | 78.6 | 100.0 |
| 486 | 59.1 | 76.6 | 89.5 |
| 589 | 64.6 | 60.9 | 84.9 |
| 656 | 68.2 | 72.2 | 63.2 |
| 1064 | 83.2 | 79.2 | 91.1 |
| 1550 | 91.0 | 62.4 | 66.9 |
| 2500 | 96.3 | 69.4 | 66.6 |

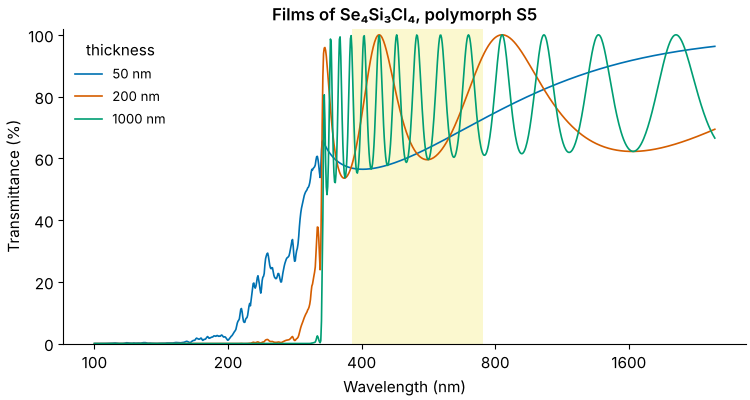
The transmittance of free-standing films of fine grains, with their interference fringes, moved up by 0.62 eV to HSE06's gap. Yellow marks the visible range.

#### Refractive index

Under the gap the principal indices are the roots of the tensor's eigenvalues, and the birefringence is the greatest less the least. The lattice's part, which lowers the index in the infrared, is left out.

| Wavelength (nm) | Least | Middle | Greatest | Mean | Birefringence |
| --- | --- | --- | --- | --- | --- |
| 355 | 2.158 | 2.368 | 2.451 | 2.326 | 0.293 |
| 405 | 2.100 | 2.263 | 2.313 | 2.225 | 0.213 |
| 486 | 2.052 | 2.187 | 2.221 | 2.154 | 0.169 |
| 589 | 2.022 | 2.142 | 2.169 | 2.111 | 0.147 |
| 656 | 2.011 | 2.125 | 2.150 | 2.095 | 0.140 |
| 1064 | 1.982 | 2.086 | 2.106 | 2.058 | 0.124 |
| 1550 | 1.974 | 2.074 | 2.093 | 2.047 | 0.119 |
| 2500 | 1.969 | 2.068 | 2.086 | 2.041 | 0.117 |
| 5000 | 1.967 | 2.065 | 2.083 | 2.038 | 0.116 |

The Abbe number is (n₅₈₉ − 1)/(n₄₈₆ − n₆₅₆) = 1.1112/0.05812 = 19. Infrared phonons and excitons, which are missing, would both lower it.

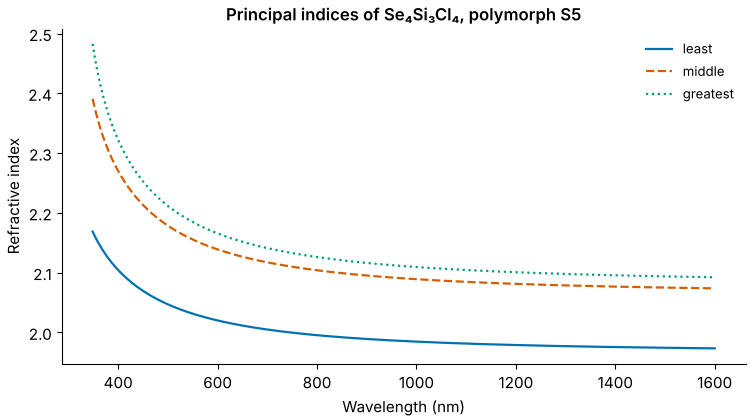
The three principal refractive indices where the crystal doesn't absorb by direct transitions, moved up by 0.62 eV to HSE06's gap. The lattice's part is left out.

Up to 2.74 eV the mean permittivity fits Sellmeier's form n² = 2.2778 + 1.8763 λ²/(λ² − 0.04884), with λ in µm, and misses by 3.1e-04 as a root mean square. From it come the group index, n − λ dn/dλ, and the dispersion of the group velocity, λ³/(2πc²) d²n/dλ². The lattice's part, which turns the dispersion negative in the infrared, is left out.

| Wavelength (nm) | Index | Group index | Dispersion (fs²/mm) |
| --- | --- | --- | --- |
| 486 | 2.155 | 2.441 | 963 |
| 589 | 2.112 | 2.282 | 632 |
| 656 | 2.096 | 2.226 | 518 |
| 1064 | 2.059 | 2.102 | 256 |
| 1550 | 2.048 | 2.067 | 164 |
| 2500 | 2.042 | 2.049 | 98 |

#### Excitons

The gap is indirect, so this is the exciton between the two band edges, and not the one that light makes directly. The band structure's run gave the edges' curvatures along x, y and z, as inverse masses in units of the free electron's: 0.520, 0.866, 0.094 for holes and 2.320, 1.995, 0.037 for electrons. Their means are 0.493 and 1.451, so the reduced mass is μ = 1/(0.493 + 1.451) = 0.514. With the electronic permittivity ε = 4.15, the hydrogen model binds an exciton by 13.606 eV × μ/ε² = 406 meV, at a radius of 0.529 Å × ε/μ = 4.3 Å. That radius is under 8 Å, the least at which the model is trusted here, so the number only says that the exciton is tightly bound.

#### As a solar absorber

A film of thickness d with a mirror behind it absorbs the share 1 − exp(−2αd) of each energy in the standard spectrum AM1.5G (ASTM G173, 1000 W/m²), which gives its short-circuit current J. Its dark current is taken as the emission of a perfect absorber with its gap of 3.5978 eV, without spin–orbit coupling, at 300 K: J₀ = 2πq (kT)³ (x² + 2x + 2) exp(−x)/(h³c²) = 1.95e-54 mA/cm², with q the electron's charge and x the gap over kT. So a weak edge lowers the current, and isn't allowed to raise the open-circuit voltage, V = kT ln(J/J₀ + 1)/q. The efficiency is the greatest power on the diode's curve, J × V × the fill factor, over the sunlight's. All the sunlight above the gap would give 0.3 mA/cm² and 0.9%, which is Shockley and Queisser's limit. Defects, reflection and transport are left out.

| Thickness (nm) | J (mA/cm²) | Share of the light above the gap (%) | V (V) | Fill factor | Efficiency (%) |
| --- | --- | --- | --- | --- | --- |
| 50 | 0.03 | 9 | 3.104 | 0.952 | 0.1 |
| 100 | 0.05 | 15 | 3.118 | 0.952 | 0.1 |
| 200 | 0.07 | 22 | 3.127 | 0.952 | 0.2 |
| 500 | 0.09 | 30 | 3.135 | 0.953 | 0.3 |
| 1000 | 0.10 | 35 | 3.139 | 0.953 | 0.3 |
| 2000 | 0.12 | 41 | 3.143 | 0.953 | 0.4 |
| 5000 | 0.15 | 51 | 3.149 | 0.953 | 0.5 |

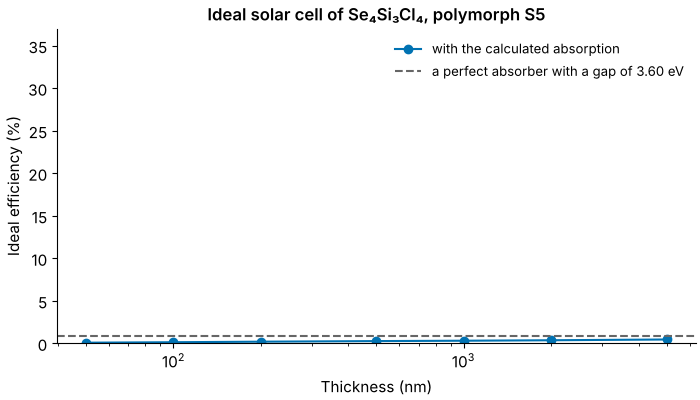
An ideal solar cell's efficiency against the film's thickness, with two passes of the light and a perfect absorber's dark current.

#### Error bars

Each value was found again from the coarser mesh's spectrum, and with the gap raised by its own error bar. Its error bar is the root of the sum of the two changes' squares. That covers the sampling of the Brillouin zone alone. The last column has each value with r²SCAN+rVV10's own gap, and so shows how much it hangs on the functional. Neither covers excitons, local fields or the lattice's motion.

|  | Finer mesh | Coarser mesh | Gap raised by its error bar | ± | With no shift |
| --- | --- | --- | --- | --- | --- |
| Mean electronic permittivity after the shift | 4.154 | 4.155 | 4.145 | 0.009 | 4.432 |
| Least principal permittivity | 3.866 | 3.867 | 3.859 | 0.007 | 4.097 |
| Greatest principal permittivity | 4.334 | 4.333 | 4.324 | 0.010 | 4.646 |
| Mean index at 589 nm | 2.1112 | 2.1115 | 2.1084 | 0.0029 | 2.2082 |
| Birefringence at 589 nm without local fields | 0.1471 | 0.1465 | 0.1462 | 0.0012 | 0.1850 |
| Abbe number | 19.1 | 19.2 | 19.3 | 0.2 | 13.4 |
| Energy at which absorption first reaches 1 per µm (eV) | 3.805 | 3.845 | 3.826 | 0.045 | 3.198 |
| Absorption 0.5 eV above the least direct gap (1/µm) | 9.56 | 13.76 | 9.61 | 4.20 | 8.07 |
| Absorption 1 eV above the least direct gap (1/µm) | 23.26 | 24.63 | 23.35 | 1.38 | 19.97 |
| Ideal solar efficiency of a 500 nm film (%) | 0.27 | 0.22 | 0.22 | 0.07 | 2.68 |
| Ideal solar efficiency of a 2 µm film (%) | 0.37 | 0.37 | 0.31 | 0.05 | 2.95 |
| Solar limit of a perfect absorber with the same gap (%) | 0.90 | 0.90 | 0.83 | 0.07 | 4.82 |
| Reflectance at 589 nm (%) | 12.75 | 12.76 | 12.71 | 0.04 | 14.18 |

The error bar of HSE06's gaps is the 0.0208 eV between its two meshes, and covers the mesh alone.

#### Limits

The least gap is 0.06 eV under the least direct one, and absorption between the two, which needs a phonon, is left out.

The shift rests on HSE06. Another hybrid can give another gap, which the error bars don't cover.

The exciton's radius is too small for the hydrogen model, so its binding is only a rough size.

Local fields differ between the axes, so they can change the birefringence by far more than its error bar here. A self-consistent response to a field includes them, and this spectrum doesn't.



Further known sources of error: the limited number of empty bands; the mesh of k-points or wave vectors.

## Carrier masses of Se4Si3Cl4 (S5)

The bands are VASP's, in r²SCAN, with a Hubbard U where the polymorph has one.

The values are those of state S5, which stands for the polymorph.

### The bands

The cell, in Å, is the one relaxed in r²SCAN+rVV10, with 22 atoms. Tensors below are in its Cartesian frame, directions in square brackets are the nearest short multiples of its vectors, within 8°, and k-points are fractions of its reciprocal vectors.

```
    6.2011     0.0033    -0.0293
   -0.0049     7.9844    -0.0170
   -1.5729    -1.7836    12.3541
```

The density was found in r²SCAN without spin–orbit coupling, in VASP, with plane waves to 500 eV on a 4×4×2 mesh. rVV10, which serves the forces, is left out.

VASP printed these iterations, with the energy, its change and the residuals:

```
       N       E                     dE             d eps       ncg     rms          rms(c)
DAV:   1    -0.235969931428E+03   -0.23597E+03   -0.32975E+00  3692   0.743E+00    0.459E+00
DAV:   2    -0.235911544753E+03    0.58387E-01   -0.18952E-01  4040   0.143E+00    0.312E+00
DAV:   3    -0.235914512661E+03   -0.29679E-02   -0.11335E-01  3912   0.892E-01    0.341E-01
DAV:   4    -0.235910240125E+03    0.42725E-02   -0.20643E-02  3904   0.422E-01    0.169E-01
DAV:   5    -0.235910188390E+03    0.51735E-04   -0.21427E-03  4400   0.121E-01    0.101E-01
DAV:   6    -0.235910077119E+03    0.11127E-03   -0.14031E-04  3872   0.460E-02    0.484E-02
DAV:   7    -0.235909993246E+03    0.83873E-04   -0.71950E-05  3296   0.431E-02    0.930E-03
DAV:   8    -0.235909972191E+03    0.21055E-04   -0.10818E-04  3680   0.346E-02    0.104E-02
DAV:   9    -0.235909969950E+03    0.22405E-05   -0.31171E-05  2488   0.176E-02
   1 F= -.23590997E+03 E0= -.23590997E+03  d E =-.370585E-12
```

Transport needs the bands' slopes within a few kT of each edge, which a uniform mesh smooths over where a valley is narrow. So the levels were found on an 8×6×4 mesh, and its spacing was then halved, up to three times, wherever a band bends sharply near an edge. That gave 543 distinct k-points, 100 of them on the uniform mesh. 7 valence and 6 conduction bands come within 1.2 eV of the edges, and BoltzTraP2 fitted each by a Fourier series that reaches 182 Å in real space. The density, the levels and the fit took 2353 s on 16 CPUs (Intel Xeon).

These are the levels in eV that VASP returned at the 160 k-points that come nearest to either edge, with the nearest first. V1 is the highest valence level and C1 the lowest conduction level.

| k | V3 | V2 | V1 | C1 | C2 | C3 |
| --- | --- | --- | --- | --- | --- | --- |
| (0.312, −0.417, 0.5) | 0.7673 | 1.2898 | 1.3284 | 4.7055 | 4.8608 | 4.9067 |
| (0.312, −0.417, −0.375) | 0.7710 | 1.2884 | 1.3280 | 4.7092 | 4.8589 | 4.9206 |
| (0.438, 0, −0.375) | 1.0590 | 1.0668 | 1.1033 | 4.2848 | 4.4191 | 4.5483 |
| (0.438, 0, 0.5) | 1.0592 | 1.0646 | 1.1025 | 4.2850 | 4.4179 | 4.5455 |
| (0.312, −0.417, 0.375) | 0.7662 | 1.2913 | 1.3262 | 4.7034 | 4.8549 | 4.8968 |
| (0.438, 0, −0.25) | 1.0583 | 1.0691 | 1.1037 | 4.2864 | 4.4209 | 4.5581 |
| (0.312, −0.417, −0.25) | 0.7758 | 1.2878 | 1.3254 | 4.7126 | 4.8510 | 4.9299 |
| (0.438, 0, 0.375) | 1.0574 | 1.0650 | 1.1019 | 4.2871 | 4.4185 | 4.5500 |
| (0.312, 0.5, −0.375) | 0.7743 | 1.3155 | 1.3249 | 4.7702 | 4.8509 | 5.0097 |
| (0.312, 0.5, −0.25) | 0.7797 | 1.3144 | 1.3246 | 4.7841 | 4.8527 | 5.0080 |
| (0.312, 0.5, 0.5) | 0.7706 | 1.3164 | 1.3240 | 4.7535 | 4.8463 | 4.9980 |
| (0.312, 0.5, −0.125) | 0.7826 | 1.3132 | 1.3236 | 4.7872 | 4.8519 | 4.9924 |
| (0.438, 0, −0.125) | 1.0577 | 1.0702 | 1.1035 | 4.2885 | 4.4221 | 4.5706 |
| (0.312, −0.417, 0.25) | 0.7660 | 1.2920 | 1.3226 | 4.7043 | 4.8455 | 4.8959 |
| (0.312, 0.5, 0) | 0.7821 | 1.3128 | 1.3225 | 4.7794 | 4.8452 | 4.9772 |
| (0.438, 0, 0.25) | 1.0558 | 1.0669 | 1.1017 | 4.2896 | 4.4201 | 4.5605 |
| (0.312, 0.5, 0.375) | 0.7717 | 1.3168 | 1.3221 | 4.7443 | 4.8394 | 4.9857 |
| (0.312, 0.417, −0.125) | 0.7957 | 1.2900 | 1.3220 | 4.7615 | 4.8004 | 4.9422 |
| (0.312, −0.417, −0.125) | 0.7780 | 1.2884 | 1.3219 | 4.7137 | 4.8421 | 4.9289 |
| (0.438, 0, 0) | 1.0569 | 1.0701 | 1.1029 | 4.2903 | 4.4223 | 4.5771 |
| (0.312, 0.417, −0.25) | 0.7931 | 1.2914 | 1.3216 | 4.7529 | 4.8023 | 4.9440 |
| (0.312, 0.5, 0.125) | 0.7792 | 1.3137 | 1.3215 | 4.7640 | 4.8360 | 4.9727 |
| (0.469, 0, −0.438) | 1.0575 | 1.0883 | 1.1101 | 4.2906 | 4.3617 | 4.5749 |
| (0.312, 0.417, 0) | 0.7959 | 1.2886 | 1.3214 | 4.7535 | 4.7861 | 4.9442 |
| (0.469, 0, −0.375) | 1.0587 | 1.0884 | 1.1105 | 4.2907 | 4.3623 | 4.5777 |
| (0.438, 0, 0.125) | 1.0559 | 1.0689 | 1.1022 | 4.2908 | 4.4216 | 4.5723 |
| (0.469, 0, 0.5) | 1.0561 | 1.0885 | 1.1096 | 4.2909 | 4.3612 | 4.5743 |
| (0.312, 0.5, 0.25) | 0.7752 | 1.3157 | 1.3211 | 4.7489 | 4.8341 | 4.9767 |
| (0.469, 0, −0.312) | 1.0595 | 1.0888 | 1.1109 | 4.2912 | 4.3631 | 4.5828 |
| (0.312, 0.417, −0.375) | 0.7888 | 1.2919 | 1.3204 | 4.7302 | 4.7951 | 4.9479 |
| (0.375, −0.417, 0.5) | 0.8285 | 1.2770 | 1.3204 | 4.7086 | 4.8783 | 4.8939 |
| (0.469, 0, 0.438) | 1.0546 | 1.0890 | 1.1093 | 4.2917 | 4.3611 | 4.5759 |
| (0.312, 0.417, 0.125) | 0.7937 | 1.2880 | 1.3202 | 4.7287 | 4.7741 | 4.9490 |
| (0.469, 0, −0.25) | 1.0598 | 1.0896 | 1.1113 | 4.2919 | 4.3638 | 4.5895 |
| (0.375, −0.417, −0.375) | 0.8325 | 1.2742 | 1.3201 | 4.7081 | 4.8824 | 4.9014 |
| (0.312, −0.417, 0.125) | 0.7700 | 1.2914 | 1.3199 | 4.7078 | 4.8387 | 4.9042 |
| (0.312, −0.417, 0) | 0.7757 | 1.2899 | 1.3196 | 4.7118 | 4.8372 | 4.9180 |
| (0.469, 0, 0.375) | 1.0535 | 1.0897 | 1.1091 | 4.2926 | 4.3614 | 4.5797 |
| (0.469, 0, −0.188) | 1.0596 | 1.0904 | 1.1115 | 4.2927 | 4.3643 | 4.5971 |
| (0.312, 0.417, 0.5) | 0.7859 | 1.2912 | 1.3193 | 4.7056 | 4.7851 | 4.9522 |
| (0.312, 0.417, 0.25) | 0.7900 | 1.2885 | 1.3191 | 4.7030 | 4.7718 | 4.9533 |
| (0.375, −0.417, 0.375) | 0.8261 | 1.2788 | 1.3191 | 4.7109 | 4.8644 | 4.8917 |
| (0.312, 0.417, 0.375) | 0.7866 | 1.2898 | 1.3188 | 4.6941 | 4.7763 | 4.9546 |
| (0.469, 0, −0.125) | 1.0590 | 1.0913 | 1.1115 | 4.2936 | 4.3646 | 4.6042 |
| (0.375, −0.417, −0.25) | 0.8367 | 1.2721 | 1.3184 | 4.7094 | 4.8732 | 4.9113 |
| (0.469, 0, 0.312) | 1.0530 | 1.0905 | 1.1091 | 4.2937 | 4.3618 | 4.5854 |
| (0.469, 0, −0.062) | 1.0581 | 1.0920 | 1.1114 | 4.2944 | 4.3646 | 4.6095 |
| (0.469, 0, 0.25) | 1.0531 | 1.0913 | 1.1093 | 4.2946 | 4.3624 | 4.5924 |
| (0.469, 0, 0) | 1.0570 | 1.0924 | 1.1111 | 4.2950 | 4.3644 | 4.6118 |
| (0.375, −0.417, 0.25) | 0.8272 | 1.2785 | 1.3170 | 4.7138 | 4.8544 | 4.8907 |
| (0.469, 0, 0.188) | 1.0538 | 1.0919 | 1.1097 | 4.2952 | 4.3630 | 4.5997 |
| (0.469, 0, 0.062) | 1.0559 | 1.0925 | 1.1107 | 4.2954 | 4.3641 | 4.6106 |
| (0.469, 0, 0.125) | 1.0548 | 1.0924 | 1.1102 | 4.2955 | 4.3636 | 4.6063 |
| (0.375, −0.417, −0.125) | 0.8385 | 1.2715 | 1.3164 | 4.7119 | 4.8617 | 4.9126 |
| (0.375, −0.417, 0.125) | 0.8319 | 1.2760 | 1.3155 | 4.7153 | 4.8508 | 4.8953 |
| (0.469, 0.042, −0.438) | 1.0463 | 1.0926 | 1.1185 | 4.2967 | 4.3718 | 4.5783 |
| (0.375, −0.417, 0) | 0.8366 | 1.2731 | 1.3153 | 4.7143 | 4.8535 | 4.9050 |
| (0.469, 0.042, 0.5) | 1.0449 | 1.0925 | 1.1175 | 4.2969 | 4.3712 | 4.5770 |
| (0.469, 0.042, −0.375) | 1.0478 | 1.0929 | 1.1194 | 4.2969 | 4.3727 | 4.5819 |
| (0.375, 0.5, −0.375) | 0.8313 | 1.3024 | 1.3150 | 4.7686 | 4.8580 | 5.0431 |
| (0.469, 0.042, 0.438) | 1.0436 | 1.0926 | 1.1167 | 4.2974 | 4.3709 | 4.5781 |
| (0.469, 0.042, −0.312) | 1.0490 | 1.0934 | 1.1202 | 4.2975 | 4.3736 | 4.5877 |
| (0.375, 0.5, −0.25) | 0.8355 | 1.3007 | 1.3145 | 4.7801 | 4.8579 | 5.0411 |
| (0.375, 0.5, 0.5) | 0.8289 | 1.3038 | 1.3144 | 4.7557 | 4.8549 | 5.0320 |
| (0.469, 0.042, 0.375) | 1.0428 | 1.0929 | 1.1161 | 4.2983 | 4.3710 | 4.5815 |
| (0.469, 0.042, −0.25) | 1.0499 | 1.0941 | 1.1206 | 4.2983 | 4.3743 | 4.5950 |
| (0.375, 0.5, −0.125) | 0.8378 | 1.2992 | 1.3137 | 4.7838 | 4.8559 | 5.0276 |
| (0.469, 0.042, −0.188) | 1.0502 | 1.0948 | 1.1207 | 4.2992 | 4.3747 | 4.6028 |
| (0.375, 0.5, 0) | 0.8376 | 1.2990 | 1.3128 | 4.7791 | 4.8498 | 5.0141 |
| (0.375, 0.5, 0.375) | 0.8299 | 1.3044 | 1.3128 | 4.7501 | 4.8483 | 5.0198 |
| (0.469, 0.042, 0.312) | 1.0425 | 1.0934 | 1.1159 | 4.2994 | 4.3714 | 4.5869 |
| (0.469, −0.042, −0.375) | 1.0548 | 1.0863 | 1.1223 | 4.2994 | 4.3694 | 4.5808 |
| (0.469, −0.042, −0.438) | 1.0538 | 1.0867 | 1.1223 | 4.2995 | 4.3689 | 4.5787 |
| (0.469, −0.042, −0.312) | 1.0553 | 1.0864 | 1.1225 | 4.2998 | 4.3701 | 4.5851 |
| (0.375, 0.5, 0.125) | 0.8357 | 1.3007 | 1.3121 | 4.7684 | 4.8423 | 5.0088 |
| (0.469, −0.042, 0.5) | 1.0525 | 1.0873 | 1.1224 | 4.3000 | 4.3686 | 4.5788 |
| (0.469, 0.042, −0.125) | 1.0501 | 1.0954 | 1.1204 | 4.3001 | 4.3749 | 4.6099 |
| (0.375, 0.5, 0.25) | 0.8327 | 1.3032 | 1.3118 | 4.7557 | 4.8420 | 5.0116 |
| (0.469, 0.042, 0.25) | 1.0430 | 1.0940 | 1.1161 | 4.3004 | 4.3720 | 4.5938 |
| (0.469, −0.042, −0.25) | 1.0553 | 1.0868 | 1.1229 | 4.3004 | 4.3708 | 4.5911 |
| (0.469, 0.042, −0.062) | 1.0494 | 1.0959 | 1.1199 | 4.3008 | 4.3747 | 4.6147 |
| (0.469, −0.042, 0.438) | 1.0513 | 1.0880 | 1.1226 | 4.3009 | 4.3686 | 4.5810 |
| (0.469, 0.042, 0.188) | 1.0440 | 1.0947 | 1.1167 | 4.3011 | 4.3727 | 4.6015 |
| (0.469, −0.042, −0.188) | 1.0548 | 1.0874 | 1.1232 | 4.3012 | 4.3714 | 4.5983 |
| (0.469, 0.042, 0) | 1.0483 | 1.0960 | 1.1191 | 4.3014 | 4.3744 | 4.6162 |
| (0.469, 0.042, 0.062) | 1.0469 | 1.0959 | 1.1183 | 4.3016 | 4.3740 | 4.6140 |
| (0.469, 0.042, 0.125) | 1.0454 | 1.0954 | 1.1174 | 4.3016 | 4.3734 | 4.6087 |
| (0.469, −0.042, 0.375) | 1.0503 | 1.0888 | 1.1229 | 4.3020 | 4.3689 | 4.5852 |
| (0.469, −0.042, −0.125) | 1.0542 | 1.0882 | 1.1236 | 4.3021 | 4.3718 | 4.6054 |
| (0.469, −0.042, −0.062) | 1.0534 | 1.0889 | 1.1239 | 4.3029 | 4.3719 | 4.6111 |
| (0.469, −0.042, 0.312) | 1.0498 | 1.0894 | 1.1232 | 4.3030 | 4.3694 | 4.5910 |
| (0.469, −0.042, 0) | 1.0526 | 1.0896 | 1.1241 | 4.3036 | 4.3719 | 4.6141 |
| (0.469, −0.042, 0.25) | 1.0499 | 1.0899 | 1.1235 | 4.3038 | 4.3700 | 4.5978 |
| (0.469, −0.042, 0.062) | 1.0518 | 1.0901 | 1.1241 | 4.3041 | 4.3716 | 4.6139 |
| (0.469, −0.042, 0.188) | 1.0503 | 1.0902 | 1.1238 | 4.3043 | 4.3707 | 4.6047 |
| (0.469, −0.042, 0.125) | 1.0510 | 1.0903 | 1.1240 | 4.3044 | 4.3712 | 4.6104 |
| (0.375, 0.417, −0.375) | 0.8439 | 1.2866 | 1.3075 | 4.7328 | 4.8046 | 4.9557 |
| (0.375, 0.417, 0.5) | 0.8425 | 1.2853 | 1.3073 | 4.7154 | 4.7933 | 4.9594 |
| (0.375, 0.417, −0.25) | 0.8471 | 1.2868 | 1.3072 | 4.7500 | 4.8127 | 4.9519 |
| (0.375, 0.417, −0.125) | 0.8497 | 1.2855 | 1.3068 | 4.7578 | 4.8118 | 4.9495 |
| (0.375, 0.417, 0.375) | 0.8439 | 1.2837 | 1.3067 | 4.7088 | 4.7835 | 4.9601 |
| (0.375, 0.417, 0) | 0.8509 | 1.2838 | 1.3062 | 4.7540 | 4.7990 | 4.9490 |
| (0.375, 0.417, 0.25) | 0.8471 | 1.2828 | 1.3060 | 4.7186 | 4.7790 | 4.9569 |
| (0.375, 0.417, 0.125) | 0.8499 | 1.2828 | 1.3058 | 4.7388 | 4.7837 | 4.9520 |
| (0.375, −0.333, 0.5) | 0.8469 | 1.2289 | 1.3035 | 4.6138 | 4.7392 | 4.9077 |
| (0.438, 0.083, 0.5) | 1.0154 | 1.0805 | 1.1400 | 4.3091 | 4.4545 | 4.5601 |
| (0.438, 0.083, −0.375) | 1.0168 | 1.0819 | 1.1425 | 4.3095 | 4.4576 | 4.5652 |
| (0.438, 0.083, 0.375) | 1.0161 | 1.0792 | 1.1380 | 4.3107 | 4.4543 | 4.5628 |
| (0.438, 0.083, −0.25) | 1.0193 | 1.0830 | 1.1439 | 4.3115 | 4.4609 | 4.5773 |
| (0.375, −0.333, 0.25) | 0.8482 | 1.2318 | 1.3002 | 4.6271 | 4.7205 | 4.9052 |
| (0.375, −0.333, −0.25) | 0.8508 | 1.2229 | 1.3001 | 4.6107 | 4.7320 | 4.9231 |
| (0.25, 0.417, −0.125) | 0.7759 | 1.2483 | 1.2997 | 4.7607 | 4.8459 | 4.9584 |
| (0.25, 0.417, −0.25) | 0.7732 | 1.2493 | 1.2993 | 4.7529 | 4.8524 | 4.9560 |
| (0.438, 0.083, 0.25) | 1.0181 | 1.0791 | 1.1379 | 4.3132 | 4.4569 | 4.5726 |
| (0.25, 0.417, 0) | 0.7758 | 1.2473 | 1.2987 | 4.7420 | 4.8365 | 4.9639 |
| (0.25, −0.417, 0.5) | 0.7439 | 1.2574 | 1.2987 | 4.7240 | 4.8748 | 4.9424 |
| (0.438, −0.083, −0.375) | 1.0306 | 1.0692 | 1.1491 | 4.3135 | 4.4531 | 4.5637 |
| (0.438, 0.083, −0.125) | 1.0213 | 1.0833 | 1.1435 | 4.3137 | 4.4622 | 4.5904 |
| (0.312, 0.333, −0.125) | 0.8163 | 1.2395 | 1.2983 | 4.6719 | 4.7014 | 4.9624 |
| (0.25, −0.417, −0.375) | 0.7470 | 1.2578 | 1.2979 | 4.7329 | 4.8738 | 4.9537 |
| (0.25, 0.417, −0.375) | 0.7689 | 1.2498 | 1.2977 | 4.7249 | 4.8516 | 4.9580 |
| (0.438, −0.083, 0.5) | 1.0288 | 1.0713 | 1.1498 | 4.3146 | 4.4528 | 4.5637 |
| (0.438, −0.083, −0.25) | 1.0326 | 1.0672 | 1.1487 | 4.3147 | 4.4544 | 4.5699 |
| (0.25, −0.417, 0.375) | 0.7420 | 1.2570 | 1.2971 | 4.7154 | 4.8751 | 4.9318 |
| (0.438, 0.083, 0.125) | 1.0201 | 1.0805 | 1.1394 | 4.3150 | 4.4599 | 4.5860 |
| (0.438, 0.083, 0) | 1.0215 | 1.0823 | 1.1417 | 4.3151 | 4.4617 | 4.5944 |
| (0.25, 0.417, 0.125) | 0.7733 | 1.2469 | 1.2969 | 4.7102 | 4.8304 | 4.9687 |
| (0.312, 0.333, 0) | 0.8170 | 1.2390 | 1.2969 | 4.6652 | 4.6913 | 4.9637 |
| (0.375, −0.333, 0) | 0.8531 | 1.2255 | 1.2967 | 4.6237 | 4.7144 | 4.9207 |
| (0.5, 0, 0.5) | 1.0495 | 1.1025 | 1.1069 | 4.3158 | 4.3186 | 4.5882 |
| (0.5, 0, 0.438) | 1.0500 | 1.1026 | 1.1070 | 4.3158 | 4.3189 | 4.5894 |
| (0.5, 0, 0.375) | 1.0510 | 1.1028 | 1.1072 | 4.3160 | 4.3197 | 4.5931 |
| (0.25, 0.417, 0.5) | 0.7660 | 1.2493 | 1.2959 | 4.6949 | 4.8448 | 4.9627 |
| (0.5, 0, 0.312) | 1.0522 | 1.1032 | 1.1076 | 4.3162 | 4.3207 | 4.5989 |
| (0.5, 0, 0.25) | 1.0531 | 1.1038 | 1.1080 | 4.3166 | 4.3217 | 4.6064 |
| (0.25, 0.417, 0.25) | 0.7697 | 1.2473 | 1.2954 | 4.6850 | 4.8304 | 4.9700 |
| (0.438, −0.083, −0.125) | 1.0337 | 1.0667 | 1.1488 | 4.3169 | 4.4557 | 4.5804 |
| (0.25, −0.417, −0.25) | 0.7507 | 1.2581 | 1.2951 | 4.7369 | 4.8722 | 4.9602 |
| (0.5, 0, 0.188) | 1.0538 | 1.1044 | 1.1084 | 4.3170 | 4.3225 | 4.6147 |
| (0.25, 0.417, 0.375) | 0.7666 | 1.2483 | 1.2949 | 4.6790 | 4.8361 | 4.9675 |
| (0.438, −0.083, 0.375) | 1.0284 | 1.0724 | 1.1504 | 4.3174 | 4.4536 | 4.5693 |
| (0.5, 0, 0.125) | 1.0541 | 1.1050 | 1.1088 | 4.3174 | 4.3230 | 4.6224 |
| (0.5, 0, 0.062) | 1.0543 | 1.1054 | 1.1090 | 4.3177 | 4.3232 | 4.6278 |
| (0.5, 0, 0) | 1.0544 | 1.1056 | 1.1091 | 4.3178 | 4.3233 | 4.6298 |
| (0.469, 0.083, 0.5) | 1.0251 | 1.1043 | 1.1341 | 4.3180 | 4.3977 | 4.5870 |
| (0.469, 0.083, −0.438) | 1.0260 | 1.1049 | 1.1353 | 4.3180 | 4.3987 | 4.5889 |
| (0.25, −0.417, 0.25) | 0.7406 | 1.2566 | 1.2940 | 4.7120 | 4.8750 | 4.9275 |
| (0.469, 0.083, −0.375) | 1.0272 | 1.1056 | 1.1364 | 4.3184 | 4.3998 | 4.5932 |
| (0.469, 0.083, 0.438) | 1.0246 | 1.1038 | 1.1330 | 4.3185 | 4.3972 | 4.5875 |
| (0.438, −0.083, 0) | 1.0334 | 1.0681 | 1.1493 | 4.3190 | 4.4564 | 4.5883 |
| (0.469, 0.083, −0.312) | 1.0285 | 1.1064 | 1.1373 | 4.3190 | 4.4009 | 4.5995 |
| (0.469, 0.083, 0.375) | 1.0244 | 1.1035 | 1.1323 | 4.3193 | 4.3971 | 4.5904 |
| (0.438, −0.083, 0.25) | 1.0298 | 1.0719 | 1.1505 | 4.3197 | 4.4550 | 4.5788 |
| (0.469, 0.083, −0.25) | 1.0296 | 1.1071 | 1.1378 | 4.3199 | 4.4016 | 4.6073 |
| (0.438, −0.083, 0.125) | 1.0319 | 1.0702 | 1.1500 | 4.3202 | 4.4561 | 4.5873 |
| (0.469, 0.083, 0.312) | 1.0243 | 1.1036 | 1.1321 | 4.3203 | 4.3975 | 4.5954 |
| (0.25, −0.417, −0.125) | 0.7522 | 1.2580 | 1.2917 | 4.7335 | 4.8714 | 4.9577 |
| (0.469, 0.083, −0.188) | 1.0303 | 1.1076 | 1.1378 | 4.3208 | 4.4020 | 4.6153 |
| (0.25, −0.417, 0.125) | 0.7429 | 1.2567 | 1.2912 | 4.7159 | 4.8741 | 4.9333 |
| (0.469, 0.083, 0.25) | 1.0245 | 1.1041 | 1.1323 | 4.3213 | 4.3982 | 4.6023 |

BoltzTraP2 returned 1.3306 eV for the valence band's top and 4.2814 eV for the conduction band's bottom. Their difference is a gap of 2.951 eV, against 3.005 eV in the run that relaxed the cell, which had rVV10 and other settings. A semilocal gap is too narrow, and a hybrid functional widens it by mixing in exact exchange. In separate runs in our DFT code, the dielectric-dependent hybrid of r²SCAN made this state's gap 1.649 eV wider than r²SCAN did, so for transport the two sides were moved that much further apart. That matters only for carriers that heat excites across it, and leaves the masses as they are.

A series can swing between its points, so 40 further k-points beside the edges were calculated and kept out of the fit:

| k | V1 calculated | V1 fitted | C1 calculated | C1 fitted |
| --- | --- | --- | --- | --- |
| (0.134, −0.005, −0.489) | 1.1607 | 1.1615 | 4.3382 | 4.3372 |
| (0.131, 0.026, 0.472) | 1.1643 | 1.1652 | 4.3353 | 4.3349 |
| (0.101, 0.016, −0.429) | 1.2101 | 1.2095 | 4.3415 | 4.3420 |
| (0.081, 0.068, 0.443) | 1.2321 | 1.2317 | 4.3403 | 4.3405 |
| (0.384, −0.005, −0.489) | 1.0675 | 1.0646 | 4.3231 | 4.3250 |
| (0.381, 0.026, 0.472) | 1.0805 | 1.0702 | 4.3274 | 4.3295 |
| (0.351, 0.016, −0.429) | 1.0608 | 1.0554 | 4.3714 | 4.3651 |
| (0.331, 0.068, 0.443) | 1.0918 | 1.0897 | 4.4065 | 4.3929 |
| (0.384, 0.495, 0.011) | 1.3076 | 1.3078 | 4.7817 | 4.7808 |
| (0.381, −0.474, −0.028) | 1.3129 | 1.3119 | 4.7645 | 4.7669 |
| (0.351, −0.484, 0.071) | 1.3222 | 1.3215 | 4.7624 | 4.7646 |
| (0.331, −0.432, −0.057) | 1.3247 | 1.3241 | 4.7243 | 4.7268 |
| (0.384, 0.495, 0.261) | 1.3064 | 1.3070 | 4.7567 | 4.7565 |
| (0.381, −0.474, 0.222) | 1.3125 | 1.3111 | 4.7528 | 4.7530 |
| (0.351, −0.484, 0.321) | 1.3233 | 1.3220 | 4.7451 | 4.7453 |
| (0.331, −0.432, 0.193) | 1.3250 | 1.3242 | 4.7178 | 4.7193 |
| (0.384, 0.495, −0.489) | 1.3090 | 1.3095 | 4.7579 | 4.7578 |
| (0.381, −0.474, 0.472) | 1.3153 | 1.3138 | 4.7496 | 4.7493 |
| (0.351, −0.484, −0.429) | 1.3264 | 1.3251 | 4.7557 | 4.7564 |
| (0.331, −0.432, 0.443) | 1.3305 | 1.3297 | 4.7151 | 4.7159 |
| (0.384, 0.495, −0.239) | 1.3090 | 1.3094 | 4.7835 | 4.7826 |
| (0.381, −0.474, −0.278) | 1.3152 | 1.3139 | 4.7631 | 4.7653 |
| (0.351, −0.484, −0.179) | 1.3246 | 1.3236 | 4.7710 | 4.7741 |
| (0.331, −0.432, −0.307) | 1.3301 | 1.3294 | 4.7218 | 4.7237 |
| (0.384, −0.338, −0.489) | 1.3020 | 1.3013 | 4.6210 | 4.6231 |
| (0.381, −0.307, 0.472) | 1.2920 | 1.2912 | 4.5818 | 4.5812 |
| (0.351, −0.317, −0.429) | 1.3014 | 1.3010 | 4.5939 | 4.5898 |
| (0.331, −0.265, 0.443) | 1.2725 | 1.2734 | 4.5525 | 4.5329 |
| (−0.491, −0.005, 0.011) | 1.1099 | 1.1094 | 4.3109 | 4.3150 |
| (−0.493, 0.026, −0.028) | 1.1138 | 1.1126 | 4.3172 | 4.3197 |
| (0.476, 0.016, 0.071) | 1.1113 | 1.1109 | 4.3002 | 4.3030 |
| (0.456, 0.068, −0.057) | 1.1328 | 1.1329 | 4.3075 | 4.3042 |
| (−0.491, −0.005, 0.261) | 1.1097 | 1.1088 | 4.3083 | 4.3132 |
| (−0.493, 0.026, 0.222) | 1.1126 | 1.1113 | 4.3149 | 4.3185 |
| (0.476, 0.016, 0.321) | 1.1094 | 1.1090 | 4.2983 | 4.3012 |
| (0.456, 0.068, 0.193) | 1.1291 | 1.1290 | 4.3073 | 4.3039 |
| (−0.491, −0.005, −0.489) | 1.1077 | 1.1073 | 4.3077 | 4.3128 |
| (−0.493, 0.026, 0.472) | 1.1114 | 1.1102 | 4.3140 | 4.3175 |
| (0.476, 0.016, −0.429) | 1.1111 | 1.1106 | 4.2956 | 4.2988 |
| (0.456, 0.068, 0.443) | 1.1294 | 1.1296 | 4.3033 | 4.2997 |

Over all the bands, weighted by how near each level is to its edge, the root mean square miss is 2.8 meV. The series overshoots the calculated edges by 3 meV at most.

### Valleys and band edges

A valley is a minimum of a band's distance from the gap. Minima with a barrier of under 15 meV between them count as one valley, which is placed at a point of symmetry if it holds one, and its depth is that of its lowest point. These lie within 0.3 eV of their edge. Copies are those that symmetry makes, less any that are joined in that way, and more copies or bands hold more carriers at the same energy.

| Carriers | k | Depth (eV) | Copies | Bands |
| --- | --- | --- | --- | --- |
| holes | (0.333, −0.438, −0.444) | 0.000 | 2 | 1 |
| holes | (0.333, 0.5, 0.389) | 0.013 | 2 | 1 |
| holes | (0, 0, 0.5) | 0.050 | 1 | 1 |
| holes | (0, 0, 0) | 0.114 | 1 | 1 |
| holes | (0.5, 0, 0.5) | 0.293 | 1 | 1 |
| holes | (0, 0, 0) | 0.294 | 1 | 1 |
| electrons | (−0.45, 0, 0.444) | 0.000 | 2 | 1 |
| electrons | (0, 0, 0.5) | 0.049 | 1 | 1 |
| electrons | (0.417, 0, 0.5) | 0.256 | 2 | 1 |

The highest valence band is 0.37 eV wide among the calculated points, and the lowest conduction band 0.55 eV.

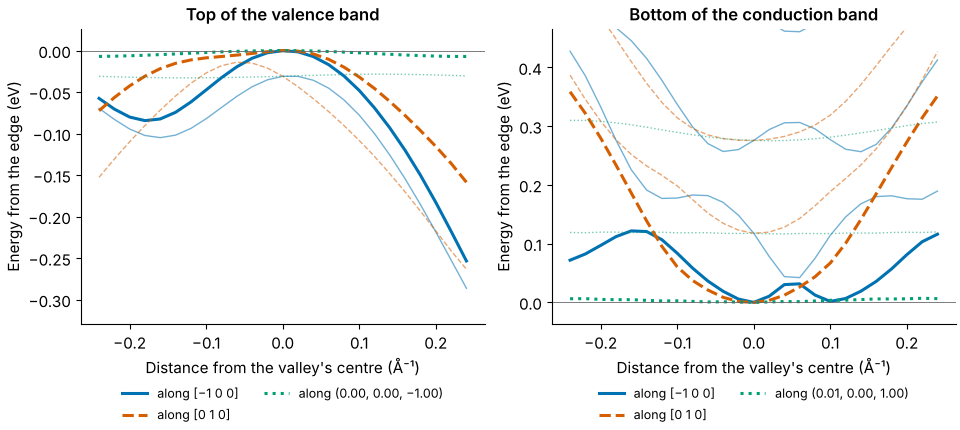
The interpolated bands of Se4Si3Cl4 (S5) near each edge, in r²SCAN, along the three principal axes of that side's conductivity. Thick lines are the band at the edge, and thin ones any of the next three that come into view. The two panels have their own scales.

The band at the holes' edge, in eV from that edge, through k = (0.333, −0.438, −0.444):

| Distance (Å⁻¹) | Along [−1 0 0] | Along [0 1 0] | Along (0.00, 0.00, −1.00) |
| --- | --- | --- | --- |
| −0.24 | −0.0576 | −0.0725 | −0.0071 |
| −0.22 | −0.0705 | −0.0566 | −0.0068 |
| −0.20 | −0.0801 | −0.0426 | −0.0063 |
| −0.18 | −0.0844 | −0.0309 | −0.0057 |
| −0.16 | −0.0824 | −0.0218 | −0.0049 |
| −0.14 | −0.0744 | −0.0154 | −0.0041 |
| −0.12 | −0.0620 | −0.0113 | −0.0032 |
| −0.10 | −0.0474 | −0.0088 | −0.0024 |
| −0.08 | −0.0327 | −0.0072 | −0.0016 |
| −0.06 | −0.0196 | −0.0055 | −0.0010 |
| −0.04 | −0.0093 | −0.0035 | −0.0005 |
| −0.02 | −0.0027 | −0.0014 | −0.0002 |
| 0.00 | −0.0001 | −0.0001 | −0.0001 |
| 0.02 | −0.0016 | −0.0007 | −0.0002 |
| 0.04 | −0.0073 | −0.0041 | −0.0005 |
| 0.06 | −0.0170 | −0.0106 | −0.0012 |
| 0.08 | −0.0306 | −0.0200 | −0.0019 |
| 0.10 | −0.0481 | −0.0319 | −0.0028 |
| 0.12 | −0.0692 | −0.0458 | −0.0037 |
| 0.14 | −0.0933 | −0.0614 | −0.0045 |
| 0.16 | −0.1203 | −0.0783 | −0.0054 |
| 0.18 | −0.1502 | −0.0964 | −0.0061 |
| 0.20 | −0.1829 | −0.1155 | −0.0067 |
| 0.22 | −0.2177 | −0.1359 | −0.0071 |
| 0.24 | −0.2534 | −0.1586 | −0.0072 |

Its rise is its mean move away from the gap at ±0.04 Å⁻¹, and a parabola has m/mₑ = 3.81 eV Å² × k² over that rise. These masses are the fitted series' at this one point, and the next section's average over all the warm carriers. A rise that is smaller than the fit's miss of 2.8 meV gives only a rough one.

| Along | Rise (meV) | Mass (mₑ) |
| --- | --- | --- |
| [−1 0 0] | 8.20 | 0.74 |
| [0 1 0] | 3.70 | 1.6 |
| (0.00, 0.00, −1.00) | 0.40 | 15 |

The band at the electrons' edge, in eV from that edge, through k = (−0.45, 0, 0.444):

| Distance (Å⁻¹) | Along [−1 0 0] | Along [0 1 0] | Along (0.01, 0.00, 1.00) |
| --- | --- | --- | --- |
| −0.24 | 0.0716 | 0.3585 | 0.0059 |
| −0.22 | 0.0822 | 0.3216 | 0.0061 |
| −0.20 | 0.0968 | 0.2796 | 0.0048 |
| −0.18 | 0.1117 | 0.2337 | 0.0043 |
| −0.16 | 0.1215 | 0.1860 | 0.0044 |
| −0.14 | 0.1204 | 0.1386 | 0.0031 |
| −0.12 | 0.1065 | 0.0951 | 0.0022 |
| −0.10 | 0.0835 | 0.0603 | 0.0024 |
| −0.08 | 0.0582 | 0.0370 | 0.0014 |
| −0.06 | 0.0361 | 0.0208 | 0.0004 |
| −0.04 | 0.0186 | 0.0083 | 0.0007 |
| −0.02 | 0.0053 | 0.0011 | 0.0003 |
| 0.00 | −0.0003 | −0.0003 | −0.0003 |
| 0.02 | 0.0101 | 0.0031 | 0.0005 |
| 0.04 | 0.0300 | 0.0120 | 0.0011 |
| 0.06 | 0.0313 | 0.0259 | 0.0010 |
| 0.08 | 0.0122 | 0.0433 | 0.0021 |
| 0.10 | 0.0013 | 0.0668 | 0.0033 |
| 0.12 | 0.0063 | 0.1003 | 0.0035 |
| 0.14 | 0.0188 | 0.1409 | 0.0045 |
| 0.16 | 0.0355 | 0.1847 | 0.0056 |
| 0.18 | 0.0567 | 0.2293 | 0.0055 |
| 0.20 | 0.0810 | 0.2729 | 0.0058 |
| 0.22 | 0.1030 | 0.3141 | 0.0067 |
| 0.24 | 0.1159 | 0.3515 | 0.0061 |

Its rises and masses are found in the same way. A rise that is smaller than the fit's miss gives only a rough mass.

| Along | Rise (meV) | Mass (mₑ) |
| --- | --- | --- |
| [−1 0 0] | 24.60 | 0.25 |
| [0 1 0] | 10.45 | 0.58 |
| (0.01, 0.00, 1.00) | 1.20 | 5.1 |

### Effective masses

The mass that counts for conduction averages over every valley and band that the carriers occupy. With one time τ between collisions, σ = ne²τ/m, so the calculated σ/τ and n give the tensor 1/m without any knowledge of τ.

For holes at 300 K, BoltzTraP2 returned these densities and conductivities, with σ/τ in 10¹⁶ S/(m s):

| Fermi level into the band (eV) | Holes per cm³ | xx | xy | xz | yy | yz | zz |
| --- | --- | --- | --- | --- | --- | --- | --- |
| −0.260 | 1.38×10¹⁶ | 0.0404 | 0.0000 | −0.0002 | 0.0256 | 0.0000 | 0.0001 |
| −0.240 | 2.99×10¹⁶ | 0.0876 | 0.0000 | −0.0004 | 0.0555 | 0.0000 | 0.0003 |
| −0.220 | 6.48×10¹⁶ | 0.1899 | 0.0000 | −0.0009 | 0.1203 | 0.0000 | 0.0007 |
| −0.200 | 1.40×10¹⁷ | 0.4115 | 0.0001 | −0.0020 | 0.2607 | 0.0000 | 0.0015 |
| −0.180 | 3.04×10¹⁷ | 0.8919 | 0.0002 | −0.0043 | 0.5650 | −0.0001 | 0.0033 |
| −0.160 | 6.59×10¹⁷ | 1.9323 | 0.0004 | −0.0094 | 1.2242 | −0.0002 | 0.0071 |
| −0.140 | 1.43×10¹⁸ | 4.1840 | 0.0009 | −0.0204 | 2.6513 | −0.0004 | 0.0155 |
| −0.120 | 3.09×10¹⁸ | 9.0483 | 0.0027 | −0.0441 | 5.7364 | −0.0009 | 0.0334 |
| −0.100 | 6.67×10¹⁸ | 19.5153 | 0.0088 | −0.0950 | 12.3848 | −0.0021 | 0.0719 |
| −0.080 | 1.43×10¹⁹ | 41.8508 | 0.0327 | −0.2037 | 26.6159 | −0.0052 | 0.1533 |
| −0.060 | 3.04×10¹⁹ | 88.6857 | 0.1304 | −0.4312 | 56.6539 | −0.0137 | 0.3217 |
| −0.040 | 6.34×10¹⁹ | 183.4990 | 0.5270 | −0.8907 | 118.2830 | −0.0396 | 0.6530 |

Between those rows, the 1.0×10¹⁷ holes per cm³ of a net doping of 10¹⁷ have this σ/τ, in the same unit:

```
    0.2932     0.0000    -0.0014
    0.0000     0.1857     0.0000
   -0.0014     0.0000     0.0011
```

Dividing by ne²/mₑ = 0.2818, also in that unit, gives 1/m in 1/mₑ:

```
    1.040     0.000    -0.005
    0.000     0.659     0.000
   -0.005     0.000     0.004
```

Its principal masses are 0.96 along [1 0 0], 1.5 along [0 1 0] and over 30 along (0.00, 0.00, 1.00). The conductivity mass of grains side by side is their harmonic mean, 1.76 mₑ. The Fermi level lies 0.209 eV from the edge, inside the gap, where one parabolic band of free electrons would hold 7.80×10¹⁵ per cm³. The density-of-states mass is therefore (1.00×10¹⁷/7.80×10¹⁵)^(2/3) = 5.48 mₑ.

With four different tenths of the k-points left out of the fit, though never the two at the edges, the conductivity mass is 1.766, 1.769, 1.770 and 1.762. Its largest change, 0.0087 mₑ, is taken as the error from the sampling.

For electrons at 300 K, BoltzTraP2 returned these densities and conductivities, with σ/τ in 10¹⁶ S/(m s):

| Fermi level into the band (eV) | Electrons per cm³ | xx | xy | xz | yy | yz | zz |
| --- | --- | --- | --- | --- | --- | --- | --- |
| −0.230 | 1.25×10¹⁶ | 0.0740 | 0.0006 | −0.0004 | 0.0511 | −0.0001 | 0.0010 |
| −0.210 | 2.72×10¹⁶ | 0.1603 | 0.0013 | −0.0009 | 0.1108 | −0.0002 | 0.0022 |
| −0.190 | 5.89×10¹⁶ | 0.3474 | 0.0027 | −0.0020 | 0.2402 | −0.0005 | 0.0048 |
| −0.170 | 1.28×10¹⁷ | 0.7528 | 0.0059 | −0.0044 | 0.5205 | −0.0011 | 0.0105 |
| −0.150 | 2.77×10¹⁷ | 1.6305 | 0.0127 | −0.0095 | 1.1276 | −0.0024 | 0.0228 |
| −0.130 | 5.99×10¹⁷ | 3.5283 | 0.0275 | −0.0205 | 2.4412 | −0.0053 | 0.0493 |
| −0.110 | 1.29×10¹⁸ | 7.6195 | 0.0595 | −0.0443 | 5.2773 | −0.0114 | 0.1067 |
| −0.090 | 2.79×10¹⁸ | 16.3841 | 0.1278 | −0.0954 | 11.3729 | −0.0246 | 0.2304 |
| −0.070 | 5.99×10¹⁸ | 34.9144 | 0.2722 | −0.2040 | 24.3496 | −0.0527 | 0.4958 |
| −0.050 | 1.27×10¹⁹ | 73.0500 | 0.5678 | −0.4297 | 51.4421 | −0.1115 | 1.0585 |
| −0.030 | 2.63×10¹⁹ | 147.5890 | 1.1373 | −0.8805 | 105.9340 | −0.2304 | 2.2267 |
| −0.010 | 5.24×10¹⁹ | 281.0360 | 2.1091 | −1.7217 | 208.7670 | −0.4570 | 4.5650 |
| +0.010 | 9.87×10¹⁹ | 492.0930 | 3.4146 | −3.1546 | 385.9370 | −0.8544 | 8.9795 |

Between those rows, the 1.0×10¹⁷ electrons per cm³ of a net doping of 10¹⁷ have this σ/τ, in the same unit:

```
    0.5898     0.0046    -0.0034
    0.0046     0.4078    -0.0009
   -0.0034    -0.0009     0.0082
```

Dividing by ne²/mₑ = 0.2818, also in that unit, gives 1/m in 1/mₑ:

```
    2.093     0.016    -0.012
    0.016     1.447    -0.003
   -0.012    -0.003     0.029
```

Its principal masses are 0.48 along [1 0 0], 0.69 along [0 1 0] and over 30 along (0.01, 0.00, 1.00). The conductivity mass of grains side by side is their harmonic mean, 0.840 mₑ. The Fermi level lies 0.176 eV from the edge, inside the gap, where one parabolic band of free electrons would hold 2.74×10¹⁶ per cm³. The density-of-states mass is therefore (1.00×10¹⁷/2.74×10¹⁶)^(2/3) = 2.37 mₑ.

With four different tenths of the k-points left out of the fit, though never the two at the edges, the conductivity mass is 0.8429, 0.8299, 0.8242 and 0.8225. Its largest change, 0.018 mₑ, is taken as the error from the sampling. BoltzTraP2's four fits and sums, for both carriers, took 39 s on 4 CPUs (Intel Xeon @ 2.80GHz).

Hotter carriers reach further from the edge, where a band is no longer a parabola and other valleys begin:

| Carriers | T (K) | Lightest | Middle | Heaviest | Conductivity mass | Density-of-states mass |
| --- | --- | --- | --- | --- | --- | --- |
| holes | 300 | 0.961 | 1.52 | over 30 | 1.76 | 5.48 |
| holes | 600 | 1.27 | 1.68 | over 30 | 2.17 | 5.09 |
| holes | 900 | 1.57 | 1.98 | over 30 | 2.62 | 4.76 |
| electrons | 300 | 0.478 | 0.691 | over 30 | 0.840 | 2.37 |
| electrons | 600 | 0.797 | 0.826 | over 30 | 1.20 | 2.57 |
| electrons | 900 | 0.863 | 1.12 | over 30 | 1.44 | 2.56 |

### The undoped crystal

A band holds carriers as N = 2(m kT/2πħ²)^(3/2) levels at its edge would, with m the density-of-states mass above. Heat then excites nᵢ = √(N_c N_v) exp(−E_g/2kT) of each kind. The gap is 2.951 + 1.649 = 4.600 eV, with the correction from the dielectric-dependent hybrid of r²SCAN, and is kept at its value for atoms at rest. Hybrids differ in how much exact exchange they mix in, and so in the gap. In the calculation of this polymorph's optics, HSE06 widens it by 3.598 − 2.983 = 0.615 eV. That would multiply nᵢ at 300 K by exp((1.649 − 0.615) eV/2kT), which is about 4.8×10⁸, and shows how uncertain nᵢ is.

| T (K) | N_c (per cm³) | N_v (per cm³) | E_g/2kT | nᵢ (per cm³) | Fermi level above the valence top (eV) |
| --- | --- | --- | --- | --- | --- |
| 300 | 9.16×10¹⁹ | 3.22×10²⁰ | 88.96 | 3.96×10⁻¹⁹ | 2.316 |
| 600 | 2.93×10²⁰ | 8.15×10²⁰ | 44.48 | 23.5 | 2.326 |
| 900 | 5.35×10²⁰ | 1.35×10²¹ | 29.65 | 1.12×10⁸ | 2.336 |

### The Hall effect

With one kind of carrier alone, a Hall measurement gives n/r in place of the carriers' density n. With one time between collisions, the factor r is 1 for a single parabolic band, and departs from it where bands are warped or where light and heavy carriers conduct together. The sums were taken on a mesh of 81×63×45. For each carrier, S is the sum of v²(−∂f/∂E) along an axis, in 1/mₑ, and A is that of the slopes times the band's curvature in the plane of two axes, in 1/mₑ². For a field along axis 3, r₃ = A₁₂/(S₁S₂), and likewise for the others. None is given where the carriers would have to move along an axis with a mass over 3, since they would hop. A time that changes with energy would raise r. The fit and these sums took 25 s on 16 CPUs (Intel Xeon).

For holes, axes 1, 2 and 3 lie along [−1 0 0], [0 1 0] and (0.00, 0.00, −1.00).

| T (K) | Per cm³ | S₁ | S₂ | S₃ | A₂₃ | A₁₃ | A₁₂ | r₃ |
| --- | --- | --- | --- | --- | --- | --- | --- | --- |
| 300 | 10¹⁷ | 1.040 | 0.6590 | 0.003822 | 0.002043 | 0.002990 | 0.5945 | 0.87 |
| 300 | 10¹⁹ | 1.038 | 0.6594 | 0.003790 | 0.002017 | 0.002939 | 0.5931 | 0.87 |
| 300 | 10²⁰ | 1.018 | 0.6628 | 0.003530 | 0.001802 | 0.002524 | 0.5791 | 0.86 |
| 600 | 10¹⁷ | 0.7837 | 0.5964 | 0.002334 | 9.902×10⁻⁴ | 0.001046 | 0.2867 | 0.61 |
| 600 | 10¹⁹ | 0.7825 | 0.5961 | 0.002327 | 9.852×10⁻⁴ | 0.001036 | 0.2852 | 0.61 |
| 600 | 10²⁰ | 0.7714 | 0.5932 | 0.002264 | 9.416×10⁻⁴ | 9.561×10⁻⁴ | 0.2717 | 0.59 |
| 900 | 10¹⁷ | 0.6349 | 0.5093 | 0.001688 | 5.983×10⁻⁴ | 4.973×10⁻⁴ | 0.1291 | 0.40 |
| 900 | 10¹⁹ | 0.6342 | 0.5089 | 0.001684 | 5.960×10⁻⁴ | 4.938×10⁻⁴ | 0.1282 | 0.40 |
| 900 | 10²⁰ | 0.6271 | 0.5054 | 0.001652 | 5.760×10⁻⁴ | 4.630×10⁻⁴ | 0.1202 | 0.38 |

For electrons, axes 1, 2 and 3 lie along [−1 0 0], [0 1 0] and (0.01, 0.00, 1.00).

| T (K) | Per cm³ | S₁ | S₂ | S₃ | A₂₃ | A₁₃ | A₁₂ | r₃ |
| --- | --- | --- | --- | --- | --- | --- | --- | --- |
| 300 | 10¹⁷ | 2.093 | 1.447 | 0.02912 | 0.02509 | 0.01792 | 3.445 | 1.14 |
| 300 | 10¹⁹ | 2.054 | 1.440 | 0.02944 | 0.02519 | 0.01684 | 3.377 | 1.14 |
| 300 | 10²⁰ | 1.767 | 1.387 | 0.03225 | 0.02655 | 0.01020 | 2.887 | 1.18 |
| 600 | 10¹⁷ | 1.212 | 1.253 | 0.02786 | 0.01939 | −0.003917 | 1.934 | 1.27 |
| 600 | 10¹⁹ | 1.203 | 1.251 | 0.02784 | 0.01933 | −0.004146 | 1.918 | 1.27 |
| 600 | 10²⁰ | 1.125 | 1.234 | 0.02762 | 0.01872 | −0.006066 | 1.785 | 1.29 |
| 900 | 10¹⁷ | 0.8941 | 1.159 | 0.02374 | 0.01350 | −0.01031 | 1.346 | 1.30 |
| 900 | 10¹⁹ | 0.8901 | 1.158 | 0.02371 | 0.01344 | −0.01040 | 1.338 | 1.30 |
| 900 | 10²⁰ | 0.8555 | 1.148 | 0.02334 | 0.01289 | −0.01115 | 1.276 | 1.30 |

### Limits

A mass's error bar is its largest change when a tenth of the k-points is left out of the fit. That covers the sampling alone, and not the functional or the model. Along (0.00, 0.00, 1.00) the holes' mass is over 3, so their motion that way would be by hopping, and band transport's values along it aren't to be believed. Along (0.01, 0.00, 1.00) the electrons' mass is over 3, so their motion that way would be by hopping, and band transport's values along it aren't to be believed. Two of the holes' bands meet within 0.1 eV of the edge. The series rounds such a crossing, which can move the mass by more than its error bar. Two of the electrons' bands meet within 0.1 eV of the edge. The series rounds such a crossing, which can move the mass by more than its error bar. Spin–orbit coupling is left out of S5, though heavy elements make up much of a band edge in the run that relaxed the cell, so that side's mass is uncertain. No Boltzmann mobility is given. It would need the static permittivity and the elastic constants of this cell from DFT. Whether the crystal can be doped is a question for its defects.

## Thermoelectric transport in Se4Si3Cl4 (S5)

The bands are VASP's, in r²SCAN, with a Hubbard U where the polymorph has one.

The values are those of state S5, which stands for the polymorph. The bands, and any rates of scattering, are those of the calculation of the carriers.

### From the bands alone

The Seebeck coefficient S is the mean entropy that a carrier takes with it, over its charge. It depends on how the time between collisions changes with energy, and not on its size, so with few carriers, all of one kind, the bands nearly settle it. Rigid bands are filled to each doping. Two simple models show how much it hangs on the scattering: one time for all carriers, and a rate in proportion to the density of states, as sound waves give. σ/τ is the conductivity for each second of that one time. A mean S is tr(σS)/tr σ, in which each direction counts by its conductivity, so off-diagonal terms can put it outside the three entries shown. The second model's rate can turn the sign of S, which is that model's doing and no prediction. Where heat excites about as many carriers as the doping gives, electrons and holes cancel in S, which then hangs on the gap and on the ratio of their times.

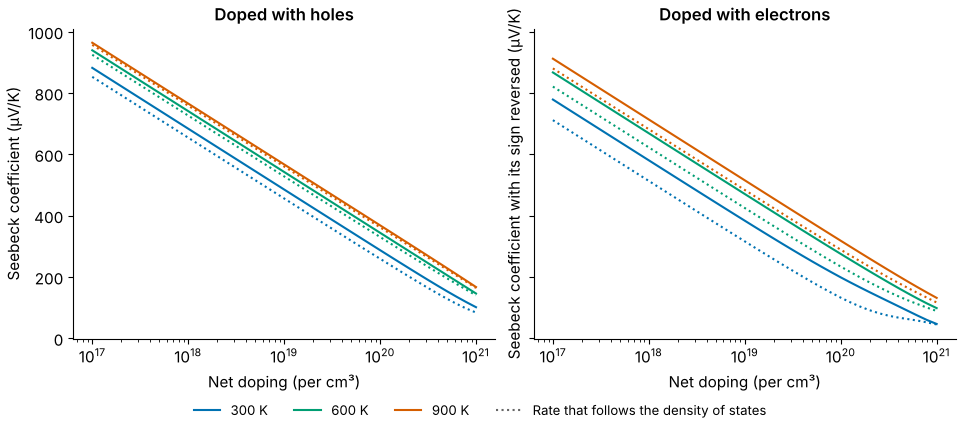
The Seebeck coefficient of Se4Si3Cl4 (S5) from its bands alone, for grains side by side. Solid lines give every carrier the same time between collisions, and dotted ones a rate of scattering in proportion to the density of states.

With holes, BoltzTraP2's sums give the following, with S in μV/K:

| T (K) | Net doping per cm³ | Fermi level into the band (eV) | S xx | S yy | S zz | Mean S | Mean S in the second model | σ/τ (S/(m s)) |
| --- | --- | --- | --- | --- | --- | --- | --- | --- |
| 300 | 10¹⁷ | −0.209 | +872 | +899 | +841 | +882 | +853 | 1.60×10¹⁵ |
| 300 | 3×10¹⁷ | −0.180 | +777 | +804 | +746 | +787 | +758 | 4.80×10¹⁵ |
| 300 | 10¹⁸ | −0.149 | +673 | +700 | +642 | +684 | +654 | 1.60×10¹⁶ |
| 300 | 3×10¹⁸ | −0.121 | +579 | +606 | +548 | +589 | +560 | 4.80×10¹⁶ |
| 300 | 10¹⁹ | −0.089 | +475 | +502 | +444 | +485 | +456 | 1.60×10¹⁷ |
| 300 | 3×10¹⁹ | −0.060 | +380 | +407 | +351 | +391 | +362 | 4.78×10¹⁷ |
| 300 | 10²⁰ | −0.027 | +277 | +303 | +252 | +287 | +259 | 1.58×10¹⁸ |
| 300 | 3×10²⁰ | +0.008 | +185 | +209 | +168 | +195 | +168 | 4.62×10¹⁸ |
| 300 | 10²¹ | +0.060 | +92 | +113 | +82 | +101 | +84 | 1.37×10¹⁹ |
| 600 | 10¹⁷ | −0.466 | +932 | +949 | +907 | +939 | +925 | 1.30×10¹⁵ |
| 600 | 3×10¹⁷ | −0.409 | +838 | +854 | +812 | +845 | +830 | 3.90×10¹⁵ |
| 600 | 10¹⁸ | −0.347 | +734 | +750 | +709 | +741 | +726 | 1.30×10¹⁶ |
| 600 | 3×10¹⁸ | −0.290 | +639 | +656 | +614 | +646 | +632 | 3.89×10¹⁶ |
| 600 | 10¹⁹ | −0.227 | +535 | +552 | +510 | +543 | +528 | 1.30×10¹⁷ |
| 600 | 3×10¹⁹ | −0.170 | +441 | +457 | +416 | +448 | +434 | 3.88×10¹⁷ |
| 600 | 10²⁰ | −0.106 | +337 | +353 | +312 | +344 | +330 | 1.28×10¹⁸ |
| 600 | 3×10²⁰ | −0.044 | +243 | +258 | +218 | +250 | +238 | 3.76×10¹⁸ |
| 600 | 10²¹ | +0.036 | +141 | +152 | +113 | +146 | +140 | 1.15×10¹⁹ |
| 900 | 10¹⁷ | −0.738 | +961 | +967 | +940 | +964 | +957 | 1.08×10¹⁵ |
| 900 | 3×10¹⁷ | −0.653 | +867 | +872 | +846 | +869 | +862 | 3.23×10¹⁵ |
| 900 | 10¹⁸ | −0.559 | +763 | +769 | +742 | +766 | +759 | 1.08×10¹⁶ |
| 900 | 3×10¹⁸ | −0.474 | +668 | +674 | +647 | +671 | +664 | 3.23×10¹⁶ |
| 900 | 10¹⁹ | −0.380 | +565 | +570 | +543 | +567 | +560 | 1.08×10¹⁷ |
| 900 | 3×10¹⁹ | −0.295 | +470 | +475 | +449 | +472 | +466 | 3.22×10¹⁷ |
| 900 | 10²⁰ | −0.200 | +366 | +371 | +345 | +368 | +362 | 1.07×10¹⁸ |
| 900 | 3×10²⁰ | −0.110 | +271 | +275 | +250 | +273 | +267 | 3.13×10¹⁸ |
| 900 | 10²¹ | +0.001 | +167 | +167 | +147 | +167 | +164 | 9.67×10¹⁸ |

With four different tenths of the k-points left out of the fit, the mean S at 300 K and 10¹⁹ holes per cm³ is +485.8, +485.0, +485.6 and +485.6.

With electrons, BoltzTraP2's sums give the following, with S in μV/K:

| T (K) | Net doping per cm³ | Fermi level into the band (eV) | S xx | S yy | S zz | Mean S | Mean S in the second model | σ/τ (S/(m s)) |
| --- | --- | --- | --- | --- | --- | --- | --- | --- |
| 300 | 10¹⁷ | −0.176 | −759 | −805 | −849 | −779 | −711 | 3.35×10¹⁵ |
| 300 | 3×10¹⁷ | −0.148 | −665 | −711 | −754 | −684 | −617 | 1.01×10¹⁶ |
| 300 | 10¹⁸ | −0.117 | −561 | −607 | −651 | −580 | −513 | 3.35×10¹⁶ |
| 300 | 3×10¹⁸ | −0.088 | −467 | −513 | −556 | −486 | −419 | 1.00×10¹⁷ |
| 300 | 10¹⁹ | −0.056 | −364 | −410 | −452 | −384 | −316 | 3.31×10¹⁷ |
| 300 | 3×10¹⁹ | −0.026 | −273 | −318 | −357 | −292 | −225 | 9.68×10¹⁷ |
| 300 | 10²⁰ | +0.010 | −179 | −223 | −249 | −199 | −133 | 2.99×10¹⁸ |
| 300 | 3×10²⁰ | +0.052 | −102 | −145 | −141 | −123 | −75 | 7.69×10¹⁸ |
| 300 | 10²¹ | +0.128 | −15 | −68 | −35 | −47 | −45 | 1.83×10¹⁹ |
| 600 | 10¹⁷ | −0.413 | −840 | −892 | −881 | −867 | −821 | 2.34×10¹⁵ |
| 600 | 3×10¹⁷ | −0.356 | −746 | −798 | −787 | −772 | −726 | 7.02×10¹⁵ |
| 600 | 10¹⁸ | −0.294 | −642 | −694 | −683 | −669 | −623 | 2.34×10¹⁶ |
| 600 | 3×10¹⁸ | −0.237 | −547 | −599 | −588 | −574 | −528 | 7.02×10¹⁶ |
| 600 | 10¹⁹ | −0.174 | −444 | −496 | −484 | −471 | −425 | 2.33×10¹⁷ |
| 600 | 3×10¹⁹ | −0.116 | −350 | −402 | −389 | −377 | −332 | 6.93×10¹⁷ |
| 600 | 10²⁰ | −0.050 | −248 | −300 | −284 | −275 | −234 | 2.24×10¹⁸ |
| 600 | 3×10²⁰ | +0.018 | −158 | −209 | −187 | −186 | −155 | 6.24×10¹⁸ |
| 600 | 10²¹ | +0.120 | −74 | −114 | −85 | −98 | −89 | 1.71×10¹⁹ |
| 900 | 10¹⁷ | −0.666 | −888 | −930 | −909 | −912 | −880 | 1.95×10¹⁵ |
| 900 | 3×10¹⁷ | −0.581 | −794 | −836 | −814 | −817 | −786 | 5.85×10¹⁵ |
| 900 | 10¹⁸ | −0.487 | −690 | −732 | −710 | −714 | −682 | 1.95×10¹⁶ |
| 900 | 3×10¹⁸ | −0.402 | −595 | −637 | −616 | −619 | −587 | 5.85×10¹⁶ |
| 900 | 10¹⁹ | −0.308 | −492 | −534 | −512 | −515 | −484 | 1.95×10¹⁷ |
| 900 | 3×10¹⁹ | −0.222 | −397 | −439 | −417 | −421 | −390 | 5.81×10¹⁷ |
| 900 | 10²⁰ | −0.125 | −295 | −336 | −313 | −318 | −289 | 1.90×10¹⁸ |
| 900 | 3×10²⁰ | −0.030 | −204 | −242 | −218 | −226 | −202 | 5.47×10¹⁸ |
| 900 | 10²¹ | +0.101 | −117 | −141 | −116 | −132 | −117 | 1.61×10¹⁹ |

With four different tenths of the k-points left out of the fit, the mean S at 300 K and 10¹⁹ electrons per cm³ is −384.1, −381.2, −379.6 and −379.2.

### Limits

The error bar on a Seebeck coefficient from the bands alone is its largest change when a tenth of the k-points is left out of the fit. That covers the sampling alone, and not the functional or the model. Along (0.00, 0.00, 1.00) the holes' mass is over 3, so their motion that way would be by hopping, and band transport's values along it aren't to be believed. Along (0.01, 0.00, 1.00) the electrons' mass is over 3, so their motion that way would be by hopping, and band transport's values along it aren't to be believed. Two of the holes' bands meet within 0.1 eV of the edge. The series rounds such a crossing, which can move the mass by more than its error bar. Two of the electrons' bands meet within 0.1 eV of the edge. The series rounds such a crossing, which can move the mass by more than its error bar. Spin–orbit coupling is left out of S5, though heavy elements make up much of a band edge in the run that relaxed the cell, so that side's mass is uncertain. No power factor is given. It would need the static permittivity and the elastic constants of this cell from DFT. The bands are taken as rigid, and as they are at 0 K. Whether the crystal can be doped so far, or survives these temperatures, isn't decided here.
